# Simulated properties of CaTi2V4O15, polymorph S40

The nominal charges in CaTi2V4O15 are Ca +2, Ti +4, V +5 and O -2. A structure search gave the polymorphs and their orderings their names. “The learned potential” is the interatomic potential of that search. Our DFT code, like VASP, is a plane-wave DFT code. These logs supplement a report on the compound, whose other calculations supply the inputs that aren't derived here.

S40, an ordered state, as relaxed in r²SCAN+rVV10 with no U, in fractional coordinates:
P1; a 5.314, b 7.915, c 15.804, α 95.6, β 97.6, γ 107.8
Ca 0.593 0.977 0.003
Ca 0.366 0.497 0.501
Ti 0.541 0.451 0.699
Ti 0.389 0.059 0.799
Ti 0.539 0.937 0.200
Ti 0.415 0.540 0.302
V 0.019 0.262 0.927
V 0.776 0.891 0.671
V 0.869 0.257 0.571
V 0.183 0.621 0.837
V 0.027 0.733 0.431
V 0.805 0.378 0.169
V 0.927 0.741 0.069
V 0.152 0.100 0.332
O 0.099 0.917 0.712
O 0.811 0.764 0.971
O 0.132 0.713 0.529
O 0.767 0.028 0.590
O 0.416 0.567 0.788
O 0.901 0.559 0.763
O 0.500 0.243 0.738
O 0.133 0.503 0.926
O 0.612 0.672 0.632
O 0.296 0.847 0.872
O 0.629 0.356 0.587
O 0.161 0.165 0.854
O 0.631 0.947 0.752
O 0.674 0.171 0.901
O 0.173 0.381 0.631
O 0.121 0.397 0.214
O 0.924 0.271 0.472
O 0.078 0.198 0.020
O 0.815 0.510 0.086
O 0.292 0.024 0.252
O 0.835 0.080 0.287
O 0.475 0.739 0.251
O 0.147 0.964 0.413
O 0.631 0.160 0.132
O 0.336 0.316 0.368
O 0.787 0.865 0.131
O 0.679 0.645 0.410
O 0.662 0.454 0.247
O 0.165 0.605 0.371
O 0.274 0.834 0.091
Ca has 7 or 8 O at 2.33–2.60 Å; Ti has 6 O at 1.78–2.12 Å; V has 4 O at 1.62–1.81 Å.
By those neighbours, no two Ca share an anion; the Ti polyhedra share corners with one another and form isolated groups; the V polyhedra share corners with one another and form isolated groups. All the bonds between cations and anions together form a three-dimensional network.

A calculation below may use another cell or other axes, or relax the structure again.

## Charges and bonding of CaTi2V4O15 in polymorph S40

It is one ordered structure, in space group P1.

Bader's analysis divides space at the surfaces across which the electron density has no gradient, so that each nucleus has a basin. The basins were found in the density of all electrons, rebuilt from the projector-augmented waves, with the weights of Yu and Trinkle in critic2. The smooth valence density was then added up in them, since a grid can't resolve the cusps at the nuclei.

The cell has 44 atoms, and these vectors in Å, which fix the axes x, y and z and all fractional coordinates: a₁ = (5.3136, 0.0088, 0.0111); a₂ = (-2.4359, 7.5304, -0.0196); a₃ = (-2.1111, -2.2599, 15.4985). The density is that of r²SCAN+rVV10 in VASP at 600 eV, on a 4×3×1 mesh of k-points, and is tabulated on a grid of 80×120×240 points.

```
       N       E                     dE             d eps       ncg     rms          rms(c)
DAV:   1    -0.508955868721E+03   -0.50896E+03   -0.91059E+00  5560   0.227E+01    0.400E+00
DAV:   2    -0.508911871216E+03    0.43998E-01   -0.19864E+00  5688   0.203E+01    0.363E+00
DAV:   3    -0.508739488483E+03    0.17238E+00   -0.49787E-01  5408   0.114E+01    0.122E+00
DAV:   4    -0.508749496926E+03   -0.10008E-01   -0.13788E-01  5896   0.265E+00    0.839E-01
DAV:   5    -0.508749712618E+03   -0.21569E-03   -0.28731E-02  6040   0.146E+00    0.634E-01
DAV:   6    -0.508750624741E+03   -0.91212E-03   -0.11945E-02  5736   0.938E-01    0.299E-01
DAV:   7    -0.508750380227E+03    0.24451E-03   -0.52050E-03  5664   0.842E-01    0.152E-01
DAV:   8    -0.508750232992E+03    0.14723E-03   -0.18295E-03  5456   0.409E-01    0.624E-02
DAV:   9    -0.508750266105E+03   -0.33113E-04   -0.57667E-04  4848   0.156E-01    0.420E-02
DAV:  10    -0.508750276015E+03   -0.99097E-05   -0.16328E-04  3552   0.848E-02    0.284E-02
DAV:  11    -0.508750273891E+03    0.21231E-05   -0.62309E-05  2888   0.613E-02
   1 F= -.50875027E+03 E0= -.50875027E+03  d E =-.220562E-14
```

This is critic2's table, with the atoms in order of atomic number. Volumes are in bohr³, each of 0.14818 Å³. The last column has the valence electrons in each basin, and the columns cp, ncp and mult, which label the sites, aren't used. Nor are Pop and Lap, the sums of the whole density and its Laplacian, which the cusps spoil.

```
* Integrated atomic properties
# Integrable properties 1 to 4
# Id   cp   ncp   Name  Z   mult     Volume            Pop             Lap          electrons
  1    1    1      O    8   --   1.08704774E+02  9.07553435E+00  1.50301005E+00  6.99380452E+00
  2    2    2      O    8   --   1.27720681E+02  8.92290201E+00  1.72670925E-01  6.90924576E+00
  3    3    3      O    8   --   1.28293070E+02  8.86379732E+00  9.65759975E-02  6.88439927E+00
  4    4    4      O    8   --   1.37303596E+02  9.01591096E+00  9.54861525E-01  7.05510041E+00
  5    5    5      O    8   --   1.08124544E+02  9.01087013E+00 -1.66671714E-01  6.97746362E+00
  6    6    6      O    8   --   1.08004919E+02  9.13175183E+00 -1.54863174E-01  6.99640528E+00
  7    7    7      O    8   --   1.06028406E+02  9.13588062E+00 -1.08853285E-01  7.03278573E+00
  8    8    8      O    8   --   1.26141033E+02  9.02280068E+00 -1.71442673E-01  7.05793879E+00
  9    9    9      O    8   --   9.95952321E+01  9.06886718E+00  6.90128594E-02  7.06398415E+00
  10   10   10     O    8   --   1.03133821E+02  9.05197676E+00 -1.65948085E-01  7.08752290E+00
  11   11   11     O    8   --   1.10849798E+02  9.11053045E+00 -1.65054857E-01  7.11057037E+00
  12   12   12     O    8   --   1.12925523E+02  9.14477171E+00 -2.05222204E-01  7.02520639E+00
  13   13   13     O    8   --   1.04786318E+02  8.94323550E+00 -1.14676516E+00  6.98467926E+00
  14   14   14     O    8   --   1.07706444E+02  9.09820596E+00  3.62376029E-02  7.11164758E+00
  15   15   15     O    8   --   1.05301984E+02  9.04838730E+00 -2.02091273E-01  7.07071676E+00
  16   16   16     O    8   --   1.07633406E+02  8.95812086E+00  8.08381227E-02  6.98966525E+00
  17   17   17     O    8   --   1.26845126E+02  8.87966739E+00 -1.37568793E+00  6.90795121E+00
  18   18   18     O    8   --   1.37040412E+02  8.89075107E+00  6.20690688E-02  6.89932533E+00
  19   19   19     O    8   --   1.32933903E+02  9.03335777E+00  1.35159075E-02  7.05067505E+00
  20   20   20     O    8   --   1.09413261E+02  8.96549353E+00  6.71434369E-02  6.99512171E+00
  21   21   21     O    8   --   1.06726089E+02  8.99146624E+00  2.89433113E-01  6.99099891E+00
  22   22   22     O    8   --   1.11210524E+02  9.03901884E+00 -2.70590061E-01  7.04047683E+00
  23   23   23     O    8   --   1.37256116E+02  9.02969553E+00  3.26618840E-01  7.04496975E+00
  24   24   24     O    8   --   1.02697987E+02  9.03577718E+00  3.92013522E-02  7.06412614E+00
  25   25   25     O    8   --   1.01266230E+02  9.05548343E+00 -8.20311625E-02  7.05181447E+00
  26   26   26     O    8   --   1.03311237E+02  9.05644630E+00  2.72750795E-02  7.06332506E+00
  27   27   27     O    8   --   1.12615220E+02  9.08669365E+00  7.31977041E-01  7.11302813E+00
  28   28   28     O    8   --   1.10240596E+02  8.97091150E+00  1.37665086E-01  6.99668893E+00
  29   29   29     O    8   --   1.02268775E+02  9.06257966E+00 -7.77695248E-02  7.06753550E+00
  30   30   30     O    8   --   1.08489737E+02  9.17700576E+00  1.48533821E-01  7.11237766E+00
  31   31   31     Ca   20  --   8.38646881E+01  1.79006867E+01 -2.02235932E-01  8.36660359E+00
  32   32   32     Ca   20  --   7.98171050E+01  1.78470807E+01  1.67024140E-01  8.36369467E+00
  33   33   33     Ti   22  --   4.73603622E+01  1.93526904E+01  2.79259952E-01  9.62913760E+00
  34   34   34     Ti   22  --   4.68105420E+01  1.97579326E+01  6.02088463E-01  9.61861578E+00
  35   35   35     Ti   22  --   4.74458047E+01  1.96792257E+01 -5.03238673E-02  9.63070801E+00
  36   36   36     Ti   22  --   4.71140046E+01  1.89310440E+01  8.15636066E-02  9.62439056E+00
  37   37   37     V    23  --   5.53925568E+01  1.97675701E+01 -7.32514237E-04  1.07798167E+01
  38   38   38     V    23  --   5.30434274E+01  2.64001870E+01 -1.66172934E+00  1.07336809E+01
  39   39   39     V    23  --   5.49592476E+01  2.06874487E+01  1.11185000E+00  1.07705883E+01
  40   40   40     V    23  --   5.25156336E+01  2.02343637E+01  8.35894022E-02  1.07355635E+01
  41   41   41     V    23  --   5.51047294E+01  2.10362673E+01 -4.26611813E-01  1.07748401E+01
  42   42   42     V    23  --   5.28207159E+01  1.98130147E+01 -8.90094352E-02  1.07292151E+01
  43   43   43     V    23  --   5.41148176E+01  2.04737705E+01 -2.67387288E-01  1.07686136E+01
  44   44   44     V    23  --   5.23080959E+01  2.05841663E+01 -9.09940960E-02  1.07249814E+01
------------------------------------------------------------------------------------------------
  Sum                            4.18724049E+03  5.53343340E+02 -2.47440957E-14  3.52000000E+02
```

critic2 took 8.3 s, reading the grids included, with 16 threads (Intel(R) Xeon(R) Processor).

The basins hold 352.000 of the cell's 352 valence electrons, and fill 620.49 of its 620.49 Å³. An atom's charge is the valence count that the calculation gives it, less the electrons N in its basin. Its radius is that of a sphere of the basin's volume.

| Site | Atoms | Fractional position | Valence | N | Charge (e) | Volume (Å³) | Radius (Å) |
| --- | --- | --- | --- | --- | --- | --- | --- |
| Ca1 | 1 | 0.593 0.977 0.003 | 10 | 8.367 | +1.633 | 12.43 | 1.44 |
| Ca2 | 1 | 0.366 0.497 0.501 | 10 | 8.364 | +1.636 | 11.83 | 1.41 |
| Ti1 | 1 | 0.541 0.451 0.699 | 12 | 9.629 | +2.371 | 7.02 | 1.19 |
| Ti2 | 1 | 0.389 0.059 0.799 | 12 | 9.619 | +2.381 | 6.94 | 1.18 |
| Ti3 | 1 | 0.539 0.937 0.200 | 12 | 9.631 | +2.369 | 7.03 | 1.19 |
| Ti4 | 1 | 0.415 0.540 0.302 | 12 | 9.624 | +2.376 | 6.98 | 1.19 |
| V1 | 1 | 0.019 0.262 0.927 | 13 | 10.780 | +2.220 | 8.21 | 1.25 |
| V2 | 1 | 0.776 0.891 0.671 | 13 | 10.734 | +2.266 | 7.86 | 1.23 |
| V3 | 1 | 0.869 0.257 0.571 | 13 | 10.771 | +2.229 | 8.14 | 1.25 |
| V4 | 1 | 0.183 0.621 0.837 | 13 | 10.736 | +2.264 | 7.78 | 1.23 |
| V5 | 1 | 0.027 0.733 0.431 | 13 | 10.775 | +2.225 | 8.17 | 1.25 |
| V6 | 1 | 0.805 0.378 0.169 | 13 | 10.729 | +2.271 | 7.83 | 1.23 |
| V7 | 1 | 0.927 0.741 0.069 | 13 | 10.769 | +2.231 | 8.02 | 1.24 |
| V8 | 1 | 0.152 0.100 0.332 | 13 | 10.725 | +2.275 | 7.75 | 1.23 |
| O1 | 1 | 0.099 0.917 0.712 | 6 | 6.994 | -0.994 | 16.11 | 1.57 |
| O2 | 1 | 0.811 0.764 0.971 | 6 | 6.909 | -0.909 | 18.93 | 1.65 |
| O3 | 1 | 0.132 0.713 0.529 | 6 | 6.884 | -0.884 | 19.01 | 1.66 |
| O4 | 1 | 0.767 0.028 0.590 | 6 | 7.055 | -1.055 | 20.35 | 1.69 |
| O5 | 1 | 0.416 0.567 0.788 | 6 | 6.978 | -0.978 | 16.02 | 1.56 |
| O6 | 1 | 0.901 0.559 0.763 | 6 | 6.996 | -0.996 | 16.00 | 1.56 |
| O7 | 1 | 0.500 0.243 0.738 | 6 | 7.033 | -1.033 | 15.71 | 1.55 |
| O8 | 1 | 0.133 0.503 0.926 | 6 | 7.058 | -1.058 | 18.69 | 1.65 |
| O9 | 1 | 0.612 0.672 0.632 | 6 | 7.064 | -1.064 | 14.76 | 1.52 |
| O10 | 1 | 0.296 0.847 0.872 | 6 | 7.088 | -1.088 | 15.28 | 1.54 |
| O11 | 1 | 0.629 0.356 0.587 | 6 | 7.111 | -1.111 | 16.43 | 1.58 |
| O12 | 1 | 0.161 0.165 0.854 | 6 | 7.025 | -1.025 | 16.73 | 1.59 |
| O13 | 1 | 0.631 0.947 0.752 | 6 | 6.985 | -0.985 | 15.53 | 1.55 |
| O14 | 1 | 0.674 0.171 0.901 | 6 | 7.112 | -1.112 | 15.96 | 1.56 |
| O15 | 1 | 0.173 0.381 0.631 | 6 | 7.071 | -1.071 | 15.60 | 1.55 |
| O16 | 1 | 0.121 0.397 0.214 | 6 | 6.990 | -0.990 | 15.95 | 1.56 |
| O17 | 1 | 0.924 0.271 0.472 | 6 | 6.908 | -0.908 | 18.80 | 1.65 |
| O18 | 1 | 0.078 0.198 0.020 | 6 | 6.899 | -0.899 | 20.31 | 1.69 |
| O19 | 1 | 0.815 0.510 0.086 | 6 | 7.051 | -1.051 | 19.70 | 1.68 |
| O20 | 1 | 0.292 0.024 0.252 | 6 | 6.995 | -0.995 | 16.21 | 1.57 |
| O21 | 1 | 0.835 0.080 0.287 | 6 | 6.991 | -0.991 | 15.82 | 1.56 |
| O22 | 1 | 0.475 0.739 0.251 | 6 | 7.040 | -1.040 | 16.48 | 1.58 |
| O23 | 1 | 0.147 0.964 0.413 | 6 | 7.045 | -1.045 | 20.34 | 1.69 |
| O24 | 1 | 0.631 0.160 0.132 | 6 | 7.064 | -1.064 | 15.22 | 1.54 |
| O25 | 1 | 0.336 0.316 0.368 | 6 | 7.052 | -1.052 | 15.01 | 1.53 |
| O26 | 1 | 0.787 0.865 0.131 | 6 | 7.063 | -1.063 | 15.31 | 1.54 |
| O27 | 1 | 0.679 0.645 0.410 | 6 | 7.113 | -1.113 | 16.69 | 1.59 |
| O28 | 1 | 0.662 0.454 0.247 | 6 | 6.997 | -0.997 | 16.34 | 1.57 |
| O29 | 1 | 0.165 0.605 0.371 | 6 | 7.067 | -1.067 | 15.15 | 1.54 |
| O30 | 1 | 0.274 0.834 0.091 | 6 | 7.112 | -1.112 | 16.08 | 1.57 |

For an error bar the charges were found again in r²SCAN with lighter settings: 500 eV, a 3×2×1 mesh, a grid of 64×96×192 points and no rVV10.

```
* Integrated atomic properties
# Integrable properties 1 to 4
# Id   cp   ncp   Name  Z   mult     Volume            Pop             Lap          electrons
  1    1    1      O    8   --   1.08642329E+02  8.93660345E+00 -2.44676390E-01  6.98715878E+00
  2    2    2      O    8   --   1.27870285E+02  8.84183371E+00  4.30847661E-01  6.90362535E+00
  3    3    3      O    8   --   1.28219407E+02  8.78255531E+00  2.09891416E-02  6.87855052E+00
  4    4    4      O    8   --   1.36588378E+02  9.04367496E+00  3.42211727E-01  7.04755251E+00
  5    5    5      O    8   --   1.08026763E+02  8.87851669E+00  5.47898922E-02  6.97175919E+00
  6    6    6      O    8   --   1.07752536E+02  8.91026536E+00  4.40474697E-02  6.98991802E+00
  7    7    7      O    8   --   1.05810708E+02  9.00452310E+00 -1.61982969E-01  7.02742346E+00
  8    8    8      O    8   --   1.25709321E+02  9.00999122E+00 -3.09405525E-01  7.05105661E+00
  9    9    9      O    8   --   9.93515626E+01  8.98886863E+00 -6.61737806E-02  7.05857956E+00
  10   10   10     O    8   --   1.02807749E+02  9.02577602E+00 -2.93281379E-01  7.08202151E+00
  11   11   11     O    8   --   1.10608664E+02  9.12913683E+00 -1.44990949E-01  7.10538572E+00
  12   12   12     O    8   --   1.12730825E+02  9.04849078E+00 -3.11391895E-01  7.01939516E+00
  13   13   13     O    8   --   1.04638821E+02  8.91649882E+00 -5.70830888E-02  6.97886369E+00
  14   14   14     O    8   --   1.07682714E+02  9.13431178E+00 -9.69839006E-01  7.10650723E+00
  15   15   15     O    8   --   1.05088796E+02  9.04055516E+00  6.63172028E-02  7.06489051E+00
  16   16   16     O    8   --   1.07409506E+02  9.04876353E+00  2.19477060E-01  6.98319907E+00
  17   17   17     O    8   --   1.26861934E+02  8.94433473E+00  7.01965518E-02  6.90223020E+00
  18   18   18     O    8   --   1.37099325E+02  9.12999125E+00 -7.58579137E-01  6.89326350E+00
  19   19   19     O    8   --   1.32453933E+02  9.03897635E+00 -2.33897223E-01  7.04325024E+00
  20   20   20     O    8   --   1.09259880E+02  8.90039446E+00 -9.65549524E-02  6.98917804E+00
  21   21   21     O    8   --   1.06660025E+02  8.94201783E+00 -1.41714573E-01  6.98471577E+00
  22   22   22     O    8   --   1.10997584E+02  9.01894856E+00  4.48564980E-02  7.03506966E+00
  23   23   23     O    8   --   1.36697380E+02  8.95110643E+00  7.69359834E-02  7.03741829E+00
  24   24   24     O    8   --   1.02404312E+02  8.99279622E+00 -3.92778894E-01  7.05858565E+00
  25   25   25     O    8   --   1.00989690E+02  8.96772402E+00 -2.91082555E-01  7.04622433E+00
  26   26   26     O    8   --   1.03093236E+02  9.08525156E+00  5.55365409E-01  7.05798737E+00
  27   27   27     O    8   --   1.12609569E+02  9.05053159E+00 -8.23076907E-02  7.10775322E+00
  28   28   28     O    8   --   1.10128047E+02  8.89471708E+00 -3.59978306E-01  6.99080819E+00
  29   29   29     O    8   --   1.02034139E+02  9.04088209E+00  4.56265547E-01  7.06212499E+00
  30   30   30     O    8   --   1.08525689E+02  9.03406214E+00  1.02483508E-02  7.10715514E+00
  31   31   31     Ca   20  --   8.41730965E+01  1.81410655E+01  3.70281067E-01  8.36781120E+00
  32   32   32     Ca   20  --   8.00642760E+01  1.74878465E+01  2.71764931E-01  8.36524958E+00
  33   33   33     Ti   22  --   4.75272891E+01  1.87982309E+01  1.16099165E-01  9.63535543E+00
  34   34   34     Ti   22  --   4.69912925E+01  1.89806045E+01  2.62882951E-01  9.62528330E+00
  35   35   35     Ti   22  --   4.76385425E+01  1.84698787E+01 -7.94913314E-02  9.63715130E+00
  36   36   36     Ti   22  --   4.72985238E+01  1.93336500E+01 -1.36326466E-01  9.63086123E+00
  37   37   37     V    23  --   5.58932023E+01  2.31338228E+01  1.45946400E+00  1.07981538E+01
  38   38   38     V    23  --   5.35292390E+01  1.98468057E+01  5.71285257E-02  1.07527209E+01
  39   39   39     V    23  --   5.55102784E+01  1.96864407E+01 -2.62527968E-01  1.07888689E+01
  40   40   40     V    23  --   5.29559497E+01  2.04829875E+01  3.34477460E-03  1.07543353E+01
  41   41   41     V    23  --   5.56276783E+01  1.96064963E+01  7.40819328E-02  1.07929822E+01
  42   42   42     V    23  --   5.33042760E+01  1.94235320E+01 -3.55140042E-02  1.07482742E+01
  43   43   43     V    23  --   5.46201686E+01  2.13528900E+01  2.87908977E-01  1.07869395E+01
  44   44   44     V    23  --   5.27951527E+01  1.98524825E+01  2.18322003E-02  1.07441067E+01
  45    --   --    ??   --  --   4.65652713E-01  2.18017610E-04  9.38431241E-02  2.17218483E-04
  46    --   --    ??   --  --   9.27655406E-02  3.54507591E-05  1.83979376E-02  3.52782102E-05
------------------------------------------------------------------------------------------------
  Sum                            4.18724049E+03  5.44329087E+02  1.23545618E-12  3.51999997E+02
```

critic2 took 4.4 s, reading the grids included, with 16 threads (AMD EPYC).

Then they were found with those settings in the hybrid HSE06.

```
       N       E                     dE             d eps       ncg     rms          rms(c)
DAV:   1    -0.495354026504E+03   -0.49535E+03   -0.84276E+00  3184   0.315E+01    0.470E+00
DAV:   2    -0.495046034284E+03    0.30799E+00   -0.92351E-01  3248   0.109E+01    0.259E+00
DAV:   3    -0.495003263826E+03    0.42770E-01   -0.51523E-01  3244   0.642E+00    0.244E+00
DAV:   4    -0.495001519735E+03    0.17441E-02   -0.96367E-02  3200   0.284E+00    0.184E+00
DAV:   5    -0.494991451857E+03    0.10068E-01   -0.33794E-02  2744   0.139E+00    0.122E+00
DAV:   6    -0.494991902293E+03   -0.45044E-03   -0.13372E-02  2416   0.822E-01    0.855E-01
DAV:   7    -0.494990795760E+03    0.11065E-02   -0.15075E-03  1296   0.582E-01    0.636E-01
DAV:   8    -0.494990487690E+03    0.30807E-03   -0.13365E-03  1280   0.409E-01    0.478E-01
DAV:   9    -0.494990426290E+03    0.61400E-04   -0.11999E-03  1280   0.434E-01    0.359E-01
DAV:  10    -0.494990439004E+03   -0.12714E-04   -0.11306E-03  1280   0.338E-01    0.269E-01
DAV:  11    -0.494990487139E+03   -0.48135E-04   -0.88562E-04  1280   0.403E-01    0.201E-01
DAV:  12    -0.494990549611E+03   -0.62473E-04   -0.76331E-04  1276   0.277E-01    0.151E-01
DAV:  13    -0.494990608526E+03   -0.58915E-04   -0.61062E-04  1244   0.332E-01    0.113E-01
DAV:  14    -0.494990658734E+03   -0.50208E-04   -0.48440E-04  1244   0.226E-01
   1 F= -.49499066E+03 E0= -.49499066E+03  d E =-.140871E-63
```

```
* Integrated atomic properties
# Integrable properties 1 to 4
# Id   cp   ncp   Name  Z   mult     Volume            Pop             Lap          electrons
  1    1    1      O    8   --   1.08912554E+02  8.96836473E+00 -2.36550480E-01  7.01861659E+00
  2    2    2      O    8   --   1.28001876E+02  8.85683796E+00  4.09622979E-01  6.91905937E+00
  3    3    3      O    8   --   1.28308184E+02  8.79651564E+00  2.31400990E-02  6.89286121E+00
  4    4    4      O    8   --   1.36952344E+02  9.07425787E+00  3.31368330E-01  7.07787886E+00
  5    5    5      O    8   --   1.08233821E+02  8.90889277E+00 -9.72714219E-04  7.00195259E+00
  6    6    6      O    8   --   1.07963090E+02  8.94081254E+00  3.42397840E-02  7.02028756E+00
  7    7    7      O    8   --   1.06223745E+02  9.04392943E+00 -1.90540176E-01  7.06633859E+00
  8    8    8      O    8   --   1.25970433E+02  9.04032913E+00 -3.27039573E-01  7.08117500E+00
  9    9    9      O    8   --   9.95204963E+01  9.01638802E+00 -5.09366949E-02  7.08593469E+00
  10   10   10     O    8   --   1.02988283E+02  9.05313210E+00 -2.94070888E-01  7.10926729E+00
  11   11   11     O    8   --   1.10831275E+02  9.15874425E+00 -1.47597478E-01  7.13480147E+00
  12   12   12     O    8   --   1.13014290E+02  9.08055185E+00 -4.06191638E-01  7.05124143E+00
  13   13   13     O    8   --   1.04814766E+02  8.94537336E+00 -9.13553683E-02  7.00756910E+00
  14   14   14     O    8   --   1.07926654E+02  9.16477376E+00 -9.38744109E-01  7.13673311E+00
  15   15   15     O    8   --   1.05339265E+02  9.07137857E+00  9.51589987E-02  7.09550757E+00
  16   16   16     O    8   --   1.07651321E+02  9.07953506E+00  2.30982518E-01  7.01391947E+00
  17   17   17     O    8   --   1.26946707E+02  8.95939914E+00  7.97088486E-02  6.91750332E+00
  18   18   18     O    8   --   1.37274155E+02  9.14458239E+00 -6.73590886E-01  6.90820768E+00
  19   19   19     O    8   --   1.32796068E+02  9.06933953E+00 -2.76883826E-01  7.07355487E+00
  20   20   20     O    8   --   1.09490673E+02  8.93155519E+00 -9.95152757E-02  7.02015528E+00
  21   21   21     O    8   --   1.06753788E+02  8.97334391E+00 -1.66896299E-01  7.01585686E+00
  22   22   22     O    8   --   1.11424489E+02  9.05834712E+00  7.93905232E-02  7.07411540E+00
  23   23   23     O    8   --   1.37103278E+02  8.98180678E+00  7.86188707E-02  7.06793491E+00
  24   24   24     O    8   --   1.02553432E+02  9.01959692E+00 -3.87057374E-01  7.08533486E+00
  25   25   25     O    8   --   1.01171240E+02  8.99498473E+00 -2.62207306E-01  7.07335530E+00
  26   26   26     O    8   --   1.03261979E+02  9.11527270E+00  5.40536792E-01  7.08797826E+00
  27   27   27     O    8   --   1.12904392E+02  9.08103115E+00 -9.64308239E-02  7.13808923E+00
  28   28   28     O    8   --   1.10352248E+02  8.92535105E+00 -3.59510100E-01  7.02131154E+00
  29   29   29     O    8   --   1.02225938E+02  9.07187679E+00  4.32984226E-01  7.09297236E+00
  30   30   30     O    8   --   1.08724723E+02  9.06430434E+00 -4.08868207E-02  7.13724200E+00
  31   31   31     Ca   20  --   8.38016687E+01  1.81247325E+01  3.71097743E-01  8.35255038E+00
  32   32   32     Ca   20  --   7.96721309E+01  1.74715647E+01  2.95306385E-01  8.35004495E+00
  33   33   33     Ti   22  --   4.69893904E+01  1.87225359E+01  1.39455575E-01  9.55995692E+00
  34   34   34     Ti   22  --   4.64623072E+01  1.89045022E+01  3.28071431E-01  9.54946648E+00
  35   35   35     Ti   22  --   4.70977170E+01  1.83940270E+01 -9.39761113E-02  9.56156796E+00
  36   36   36     Ti   22  --   4.67621005E+01  1.92575528E+01 -2.18011896E-01  9.55502099E+00
  37   37   37     V    23  --   5.53648254E+01  2.30712239E+01  1.46798776E+00  1.07355560E+01
  38   38   38     V    23  --   5.29995669E+01  1.97796659E+01  6.08694042E-02  1.06855744E+01
  39   39   39     V    23  --   5.49577428E+01  1.96231820E+01 -2.45198670E-01  1.07256248E+01
  40   40   40     V    23  --   5.24522297E+01  2.04156705E+01  1.54059968E-02  1.06869748E+01
  41   41   41     V    23  --   5.50848277E+01  1.95436688E+01  8.60451119E-02  1.07301055E+01
  42   42   42     V    23  --   5.27815429E+01  1.93560168E+01 -2.96165263E-02  1.06807432E+01
  43   43   43     V    23  --   5.41111900E+01  2.12897394E+01  3.76862794E-01  1.07234928E+01
  44   44   44     V    23  --   5.22800080E+01  1.97845063E+01  2.63145599E-02  1.06762584E+01
  45    --   --    ??   --  --   4.73430333E-01  1.98286075E-04  9.50834072E-02  1.98327559E-04
  46    --   --    ??   --  --   1.73033816E-01  5.84825573E-05  5.48599531E-03  5.85148390E-05
  47    --   --    ??   --  --   1.41274644E-01  4.69542966E-05  3.00429046E-02  4.70433749E-05
------------------------------------------------------------------------------------------------
  Sum                            4.18724049E+03  5.44329501E+02 -3.70148356E-13  3.51999997E+02
```

The error bar is the root of the sum of the squares of the two changes in each element's mean. It covers the settings and the choice between these two functionals, and not the choice of how to divide space.

| Element | First run (e) | Lighter settings (e) | HSE06 (e) | ± |
| --- | --- | --- | --- | --- |
| Ca | +1.635 | +1.633 | +1.649 | 0.015 |
| Ti | +2.374 | +2.368 | +2.443 | 0.076 |
| V | +2.248 | +2.229 | +2.294 | 0.068 |
| O | -1.025 | -1.019 | -1.048 | 0.029 |

Hirshfeld's rule divides space otherwise. It shares the density at each point among the atoms in proportion to their free, neutral densities, and usually gives smaller charges. Here it was applied to the smooth valence density of the first run.

```
* Integrated atomic properties
# Integrable properties 1 to 4
# Id   cp   ncp   Name  Z   mult     Volume            Pop             Lap          electrons
  1    1    1      O    8   --   6.47603822E+01  8.36095224E+00 -1.90773603E+00  6.28162088E+00
  2    2    2      O    8   --   7.43550480E+01  8.27295208E+00 -1.73823648E+00  6.26148922E+00
  3    3    3      O    8   --   7.51469690E+01  8.22690534E+00 -1.68920730E+00  6.24969832E+00
  4    4    4      O    8   --   7.06864733E+01  8.24428904E+00 -1.98205337E+00  6.28643338E+00
  5    5    5      O    8   --   6.40757433E+01  8.30254496E+00 -1.92266112E+00  6.27156425E+00
  6    6    6      O    8   --   6.29729832E+01  8.40727087E+00 -1.98752639E+00  6.27436353E+00
  7    7    7      O    8   --   6.20521045E+01  8.41488606E+00 -2.00499870E+00  6.31304732E+00
  8    8    8      O    8   --   6.79694832E+01  8.24436454E+00 -2.03290377E+00  6.28243232E+00
  9    9    9      O    8   --   5.95606802E+01  8.29714296E+00 -2.07981953E+00  6.29490229E+00
  10   10   10     O    8   --   6.05362744E+01  8.26149214E+00 -2.14786418E+00  6.29963283E+00
  11   11   11     O    8   --   6.09247724E+01  8.30368107E+00 -2.18592092E+00  6.30632195E+00
  12   12   12     O    8   --   6.31169784E+01  8.40168085E+00 -2.02083042E+00  6.28454950E+00
  13   13   13     O    8   --   6.21017710E+01  8.22735668E+00 -1.90667863E+00  6.27128184E+00
  14   14   14     O    8   --   6.05178758E+01  8.29407490E+00 -2.18415949E+00  6.31011618E+00
  15   15   15     O    8   --   6.04233773E+01  8.26039301E+00 -2.14005948E+00  6.28535552E+00
  16   16   16     O    8   --   6.42529135E+01  8.24153801E+00 -1.94862109E+00  6.27553179E+00
  17   17   17     O    8   --   7.36163493E+01  8.22831538E+00 -1.73918105E+00  6.25880373E+00
  18   18   18     O    8   --   7.77316593E+01  8.24813195E+00 -1.70609264E+00  6.25883499E+00
  19   19   19     O    8   --   6.93191290E+01  8.26177711E+00 -2.01326959E+00  6.28207373E+00
  20   20   20     O    8   --   6.31539459E+01  8.24191580E+00 -1.95598195E+00  6.27397751E+00
  21   21   21     O    8   --   6.39742979E+01  8.27400003E+00 -1.95079214E+00  6.27597009E+00
  22   22   22     O    8   --   6.31852154E+01  8.31196095E+00 -2.01219211E+00  6.31470115E+00
  23   23   23     O    8   --   7.07596142E+01  8.26481883E+00 -1.98917356E+00  6.28306320E+00
  24   24   24     O    8   --   6.08414414E+01  8.26346049E+00 -2.10858484E+00  6.29443866E+00
  25   25   25     O    8   --   6.06249122E+01  8.29004811E+00 -2.09563667E+00  6.28902444E+00
  26   26   26     O    8   --   5.97025299E+01  8.27236387E+00 -2.13066228E+00  6.28191556E+00
  27   27   27     O    8   --   6.15415974E+01  8.27724686E+00 -2.19770689E+00  6.30618144E+00
  28   28   28     O    8   --   6.32919992E+01  8.24623967E+00 -1.96445231E+00  6.27446488E+00
  29   29   29     O    8   --   5.93997481E+01  8.27667888E+00 -2.13230681E+00  6.28429959E+00
  30   30   30     O    8   --   6.09735112E+01  8.36915046E+00 -2.20853428E+00  6.30712573E+00
  31   31   31     Ca   20  --   1.83406340E+02  1.91184794E+01  3.96219816E+00  9.58240105E+00
  32   32   32     Ca   20  --   1.74978848E+02  1.90946100E+01  4.09201651E+00  9.60897292E+00
  33   33   33     Ti   22  --   1.43396208E+02  2.10882997E+01  5.02423224E+00  1.13608684E+01
  34   34   34     Ti   22  --   1.44036983E+02  2.15021877E+01  5.04889716E+00  1.13589875E+01
  35   35   35     Ti   22  --   1.45210969E+02  2.14127686E+01  4.98976678E+00  1.13603524E+01
  36   36   36     Ti   22  --   1.44479465E+02  2.06703274E+01  5.02019603E+00  1.13597314E+01
  37   37   37     V    23  --   1.68640929E+02  2.13617346E+01  3.93356938E+00  1.23672994E+01
  38   38   38     V    23  --   1.61016428E+02  2.80199831E+01  3.95638565E+00  1.23467004E+01
  39   39   39     V    23  --   1.69676069E+02  2.22831125E+01  3.89691944E+00  1.23595270E+01
  40   40   40     V    23  --   1.56516124E+02  2.18571649E+01  4.10308606E+00  1.23516264E+01
  41   41   41     V    23  --   1.68583423E+02  2.26256372E+01  3.87597980E+00  1.23574748E+01
  42   42   42     V    23  --   1.62251779E+02  2.14337891E+01  4.09253400E+00  1.23431872E+01
  43   43   43     V    23  --   1.62956018E+02  2.20766140E+01  3.95686602E+00  1.23646701E+01
  44   44   44     V    23  --   1.60521130E+02  2.22109982E+01  4.13119680E+00  1.23449855E+01
------------------------------------------------------------------------------------------------
  Sum                            4.18724049E+03  5.53343340E+02 -7.53105134E-10  3.52000000E+02
```

critic2 took 18.7 s, reading the grids included, with 16 threads (Intel(R) Xeon(R) Processor).

| Element | Valence | Mean N | Hirshfeld charge (e) | Bader charge (e) |
| --- | --- | --- | --- | --- |
| Ca | 10 | 9.596 | +0.404 | +1.635 |
| Ti | 12 | 11.360 | +0.640 | +2.374 |
| V | 13 | 12.354 | +0.646 | +2.248 |
| O | 6 | 6.284 | -0.284 | -1.025 |

The nominal charges are oxidation states that were assumed with the composition, and not calculated, so they need not be this structure's. Against them the mean Bader charges are Ca +1.63 for +2 (82%), Ti +2.37 for +4 (59%), V +2.25 for +5 (45%) and O -1.02 for -2 (51%).

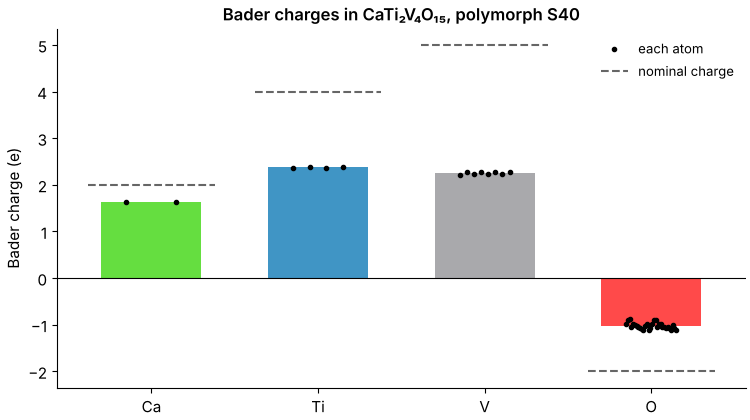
The Bader charge of each atom (dots) and each element's mean (bars), with the assumed nominal charges (dashed).

Neighbours are pairs with no third atom in the sphere that they span, and within 1.2 times either atom's nearest distance, with each distance scaled by the two covalent radii. A contact with under a fifth of the density of the densest one between the same elements is left out, as is one whose line dips twice. Along each pair's straight line the density of all electrons was interpolated, and its least value found. That lies close to the bond critical point of an unbent bond. It is low where closed shells touch, and higher where electrons are shared. Its place divides the distance into two radii.

| Pair | Distance (Å) | In the cell | Least density (e/Å³) | First radius (Å) | Second radius (Å) |
| --- | --- | --- | --- | --- | --- |
| V5–O3 | 1.620 | 1 | 1.776 | 0.84 | 0.78 |
| V1–O18 | 1.625 | 1 | 1.753 | 0.84 | 0.78 |
| V3–O17 | 1.626 | 1 | 1.746 | 0.85 | 0.78 |
| V7–O2 | 1.630 | 1 | 1.725 | 0.85 | 0.78 |
| V2–O13 | 1.672 | 1 | 1.479 | 0.85 | 0.82 |
| V4–O5 | 1.681 | 1 | 1.444 | 0.86 | 0.82 |
| V4–O6 | 1.686 | 1 | 1.414 | 0.86 | 0.83 |
| V6–O28 | 1.686 | 1 | 1.414 | 0.86 | 0.83 |
| V8–O25 | 1.689 | 1 | 1.441 | 0.86 | 0.83 |
| V2–O9 | 1.690 | 1 | 1.430 | 0.86 | 0.83 |
| V6–O16 | 1.690 | 1 | 1.413 | 0.86 | 0.83 |
| V6–O24 | 1.690 | 1 | 1.435 | 0.86 | 0.83 |
| V8–O20 | 1.690 | 1 | 1.399 | 0.86 | 0.83 |
| V8–O21 | 1.695 | 1 | 1.395 | 0.86 | 0.83 |
| V2–O1 | 1.696 | 1 | 1.387 | 0.86 | 0.83 |
| V1–O12 | 1.697 | 1 | 1.371 | 0.87 | 0.83 |
| V7–O26 | 1.702 | 1 | 1.357 | 0.87 | 0.83 |
| V5–O29 | 1.707 | 1 | 1.340 | 0.87 | 0.84 |
| V4–O10 | 1.708 | 1 | 1.368 | 0.87 | 0.84 |
| V3–O15 | 1.710 | 1 | 1.329 | 0.87 | 0.84 |
| V3–O11 | 1.728 | 1 | 1.283 | 0.88 | 0.85 |
| V1–O14 | 1.732 | 1 | 1.267 | 0.88 | 0.85 |
| V7–O30 | 1.736 | 1 | 1.251 | 0.89 | 0.85 |
| V5–O27 | 1.737 | 1 | 1.250 | 0.89 | 0.85 |
| V8–O23 | 1.758 | 1 | 1.160 | 0.90 | 0.86 |
| V6–O19 | 1.761 | 1 | 1.153 | 0.90 | 0.86 |
| V2–O4 | 1.762 | 1 | 1.142 | 0.90 | 0.86 |
| V4–O8 | 1.768 | 1 | 1.140 | 0.90 | 0.87 |
| V3–O4 | 1.795 | 1 | 1.039 | 0.92 | 0.88 |
| V5–O23 | 1.798 | 1 | 1.030 | 0.92 | 0.88 |
| V7–O19 | 1.799 | 1 | 1.031 | 0.92 | 0.88 |
| V1–O8 | 1.813 | 1 | 0.999 | 0.91 | 0.91 |
| Ti1–O7 | 1.776 | 1 | 1.124 | 0.91 | 0.87 |
| Ti3–O22 | 1.789 | 1 | 1.083 | 0.91 | 0.88 |
| Ti4–O22 | 1.801 | 1 | 1.050 | 0.92 | 0.88 |
| Ti2–O7 | 1.808 | 1 | 1.031 | 0.92 | 0.89 |
| Ti2–O1 | 1.899 | 1 | 0.804 | 0.95 | 0.95 |
| Ti3–O20 | 1.899 | 1 | 0.792 | 0.95 | 0.95 |
| Ti4–O28 | 1.911 | 1 | 0.766 | 0.96 | 0.96 |
| Ti3–O21 | 1.913 | 1 | 0.774 | 0.96 | 0.96 |
| Ti4–O16 | 1.917 | 1 | 0.764 | 0.96 | 0.96 |
| Ti1–O5 | 1.919 | 1 | 0.754 | 0.96 | 0.96 |
| Ti2–O12 | 1.923 | 1 | 0.748 | 0.96 | 0.96 |
| Ti1–O6 | 1.934 | 1 | 0.720 | 0.97 | 0.97 |
| Ti2–O13 | 1.952 | 1 | 0.688 | 0.98 | 0.98 |
| Ti4–O29 | 1.978 | 1 | 0.645 | 0.99 | 0.99 |
| Ti1–O15 | 1.983 | 1 | 0.634 | 0.99 | 0.99 |
| Ti2–O14 | 1.986 | 1 | 0.641 | 0.99 | 0.99 |
| Ti4–O27 | 1.987 | 1 | 0.647 | 0.99 | 0.99 |
| Ti3–O26 | 2.001 | 1 | 0.604 | 1.00 | 1.00 |
| Ti3–O30 | 2.006 | 1 | 0.615 | 1.00 | 1.00 |
| Ti1–O11 | 2.010 | 1 | 0.610 | 1.00 | 1.00 |
| Ti1–O9 | 2.093 | 1 | 0.486 | 1.05 | 1.05 |
| Ti4–O25 | 2.104 | 1 | 0.471 | 1.05 | 1.05 |
| Ti2–O10 | 2.110 | 1 | 0.465 | 1.05 | 1.05 |
| Ti3–O24 | 2.123 | 1 | 0.450 | 1.06 | 1.06 |
| Ca1–O14 | 2.329 | 1 | 0.278 | 1.16 | 1.16 |
| Ca1–O24 | 2.332 | 1 | 0.264 | 1.17 | 1.17 |
| Ca2–O9 | 2.355 | 1 | 0.247 | 1.18 | 1.18 |
| Ca1–O10 | 2.359 | 1 | 0.249 | 1.18 | 1.18 |
| Ca1–O2 | 2.370 | 1 | 0.246 | 1.19 | 1.19 |
| Ca2–O25 | 2.382 | 1 | 0.233 | 1.19 | 1.19 |
| Ca2–O11 | 2.407 | 1 | 0.222 | 1.20 | 1.20 |
| Ca1–O30 | 2.414 | 1 | 0.220 | 1.21 | 1.21 |
| Ca2–O17 | 2.431 | 1 | 0.212 | 1.22 | 1.22 |
| Ca2–O3 | 2.439 | 1 | 0.206 | 1.22 | 1.22 |
| Ca2–O27 | 2.451 | 1 | 0.200 | 1.23 | 1.23 |
| Ca1–O26 | 2.505 | 1 | 0.184 | 1.25 | 1.25 |
| Ca2–O29 | 2.537 | 1 | 0.169 | 1.27 | 1.27 |
| Ca2–O15 | 2.544 | 1 | 0.167 | 1.25 | 1.30 |
| Ca1–O18 | 2.597 | 1 | 0.145 | 1.27 | 1.32 |

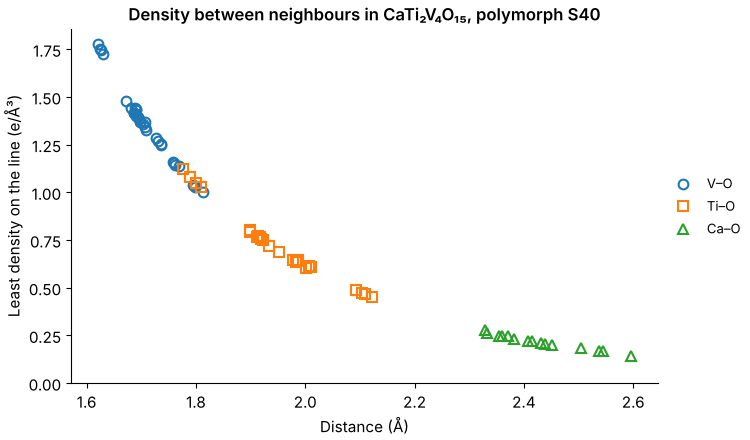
The least electron density on the straight line between each pair of neighbours, against their distance.

This is the density in e/Å³ along the densest contact of each pair of elements, against the share of the way from the first atom to the second.

| Share | V–O, 1.62 Å | Ti–O, 1.78 Å | Ca–O, 2.33 Å |
| --- | --- | --- | --- |
| 0.15 | 25 | 18.1 | 7.39 |
| 0.20 | 13.2 | 10.2 | 5.13 |
| 0.25 | 10 | 7.68 | 3.38 |
| 0.30 | 6.9 | 5.05 | 1.92 |
| 0.35 | 4.43 | 3.09 | 1.01 |
| 0.40 | 2.9 | 1.92 | 0.546 |
| 0.45 | 2.1 | 1.33 | 0.335 |
| 0.50 | 1.79 | 1.13 | 0.278 |
| 0.55 | 1.84 | 1.2 | 0.323 |
| 0.60 | 2.15 | 1.51 | 0.462 |
| 0.65 | 2.72 | 2.05 | 0.736 |
| 0.70 | 3.58 | 2.89 | 1.24 |
| 0.75 | 4.72 | 4.07 | 2.11 |
| 0.80 | 6.09 | 5.58 | 3.55 |
| 0.85 | 8.36 | 7.57 | 5.61 |

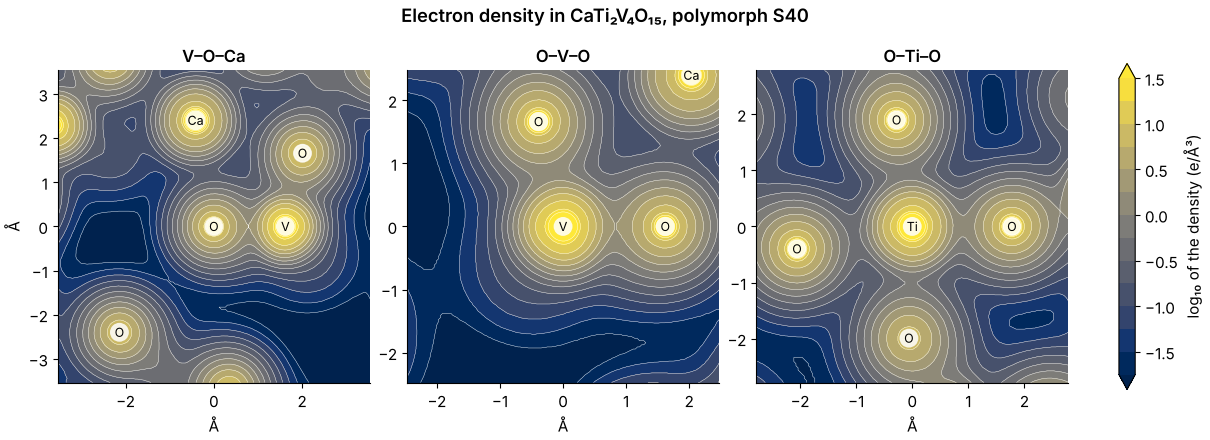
The density of all electrons in planes through V–O–Ca, O–V–O and O–Ti–O, with contours a quarter of a decade apart. Atoms within 0.35 Å of a plane are labelled.

The electron localisation function, ELF, is near 1 where electrons pair, 0.5 in a uniform gas, and near 0 between closed shells. It was found from the smooth valence orbitals on a grid of 32×48×96 points, so it is only qualitative near a nucleus, and means nothing inside the cores. These are its values along the same lines.

| Share | V–O | Ti–O | Ca–O |
| --- | --- | --- | --- |
| 0.25 | 0.71 | 0.81 | 0.86 |
| 0.30 | 0.69 | 0.78 | 0.84 |
| 0.35 | 0.60 | 0.67 | 0.69 |
| 0.40 | 0.47 | 0.46 | 0.36 |
| 0.45 | 0.35 | 0.27 | 0.11 |
| 0.50 | 0.35 | 0.26 | 0.07 |
| 0.55 | 0.48 | 0.41 | 0.20 |
| 0.60 | 0.66 | 0.62 | 0.51 |
| 0.65 | 0.76 | 0.78 | 0.76 |
| 0.70 | 0.77 | 0.83 | 0.84 |
| 0.75 | 0.73 | 0.80 | 0.85 |

| Pair | Mean ELF where the density is least |
| --- | --- |
| V–O | 0.31 |
| Ti–O | 0.20 |
| Ca–O | 0.06 |

Its maxima above 0.6 that lie over 0.45 Å from every nucleus mark bonding pairs, lone pairs, or the closed outer shell of an anion or a cation. One this close to a heavy atom can lie inside its core. In a void with almost no density the function is unreliable. Those over 0.5 Å beyond the nearest atom's covalent radius aren't listed. This is the highest beside each site.

| Nearest site | ELF | Fractional position | Distance (Å) | Next nearest | Its distance (Å) |
| --- | --- | --- | --- | --- | --- |
| Ca1 | 0.87 | 0.500 0.000 0.000 | 0.58 | O10 | 2.21 |
| O18 | 0.87 | 0.094 0.167 0.052 | 0.59 | V1 | 2.22 |
| O3 | 0.87 | 0.156 0.688 0.562 | 0.60 | V5 | 2.21 |
| Ca2 | 0.87 | 0.469 0.562 0.510 | 0.62 | O9 | 1.98 |
| O17 | 0.87 | 0.938 0.292 0.438 | 0.60 | V3 | 2.21 |
| O2 | 0.87 | 0.781 0.792 0.938 | 0.62 | V7 | 2.24 |
| O11 | 0.87 | 0.594 0.396 0.562 | 0.57 | Ca2 | 1.87 |
| O30 | 0.86 | 0.344 0.854 0.062 | 0.62 | Ca1 | 1.81 |
| O27 | 0.86 | 0.625 0.625 0.438 | 0.57 | Ca2 | 1.91 |
| O8 | 0.86 | 0.125 0.542 0.958 | 0.58 | V1 | 2.10 |
| O19 | 0.86 | 0.781 0.458 0.052 | 0.61 | V6 | 2.02 |
| O23 | 0.86 | 0.219 0.000 0.448 | 0.61 | V5 | 2.02 |
| O14 | 0.86 | 0.594 0.146 0.927 | 0.63 | Ca1 | 1.88 |
| O1 | 0.86 | 0.125 0.854 0.698 | 0.58 | V2 | 1.96 |
| O25 | 0.86 | 0.375 0.354 0.406 | 0.62 | Ca2 | 1.80 |
| O9 | 0.86 | 0.562 0.646 0.594 | 0.62 | Ca2 | 1.77 |
| O16 | 0.86 | 0.156 0.333 0.208 | 0.59 | V6 | 2.03 |
| O21 | 0.86 | 0.812 0.146 0.302 | 0.60 | V8 | 1.95 |
| O4 | 0.86 | 0.688 0.979 0.562 | 0.58 | V2 | 1.96 |
| O24 | 0.86 | 0.594 0.125 0.094 | 0.62 | Ca1 | 1.76 |
| O10 | 0.85 | 0.375 0.875 0.906 | 0.61 | Ca1 | 1.75 |
| O26 | 0.85 | 0.781 0.896 0.167 | 0.61 | Ti3 | 1.57 |
| Ti4 | 0.85 | 0.406 0.479 0.312 | 0.51 | O25 | 1.61 |
| O5 | 0.85 | 0.531 0.604 0.802 | 0.59 | Ti1 | 1.96 |
| O29 | 0.85 | 0.156 0.583 0.333 | 0.59 | Ti4 | 1.64 |
| Ti3 | 0.85 | 0.562 0.000 0.188 | 0.54 | O24 | 1.59 |
| O15 | 0.85 | 0.219 0.417 0.667 | 0.59 | Ti1 | 1.65 |
| O12 | 0.85 | 0.125 0.188 0.823 | 0.57 | V1 | 1.90 |
| O13 | 0.85 | 0.594 0.979 0.781 | 0.59 | Ti2 | 1.46 |
| Ti2 | 0.85 | 0.344 0.000 0.812 | 0.54 | O10 | 1.59 |
| O6 | 0.85 | 0.844 0.521 0.729 | 0.58 | Ti1 | 1.53 |
| O28 | 0.85 | 0.688 0.500 0.281 | 0.59 | Ti4 | 1.64 |
| O20 | 0.85 | 0.281 0.979 0.219 | 0.60 | Ti3 | 1.56 |
| O7 | 0.85 | 0.594 0.271 0.719 | 0.61 | Ti1 | 1.59 |
| Ti1 | 0.85 | 0.594 0.417 0.688 | 0.48 | O7 | 1.64 |
| O22 | 0.84 | 0.500 0.812 0.271 | 0.60 | Ti3 | 1.55 |
| V7 | 0.83 | 0.969 0.708 0.052 | 0.48 | O2 | 1.60 |
| V6 | 0.83 | 0.844 0.354 0.146 | 0.50 | O24 | 1.58 |
| V2 | 0.83 | 0.812 0.875 0.646 | 0.49 | O9 | 1.61 |
| V3 | 0.83 | 0.781 0.229 0.552 | 0.49 | O17 | 1.57 |
| V4 | 0.83 | 0.125 0.646 0.854 | 0.50 | O10 | 1.55 |
| V1 | 0.83 | 0.000 0.271 0.896 | 0.50 | O12 | 1.53 |
| V8 | 0.83 | 0.250 0.104 0.344 | 0.52 | O25 | 1.59 |
| V5 | 0.83 | 0.000 0.771 0.448 | 0.45 | O3 | 1.55 |

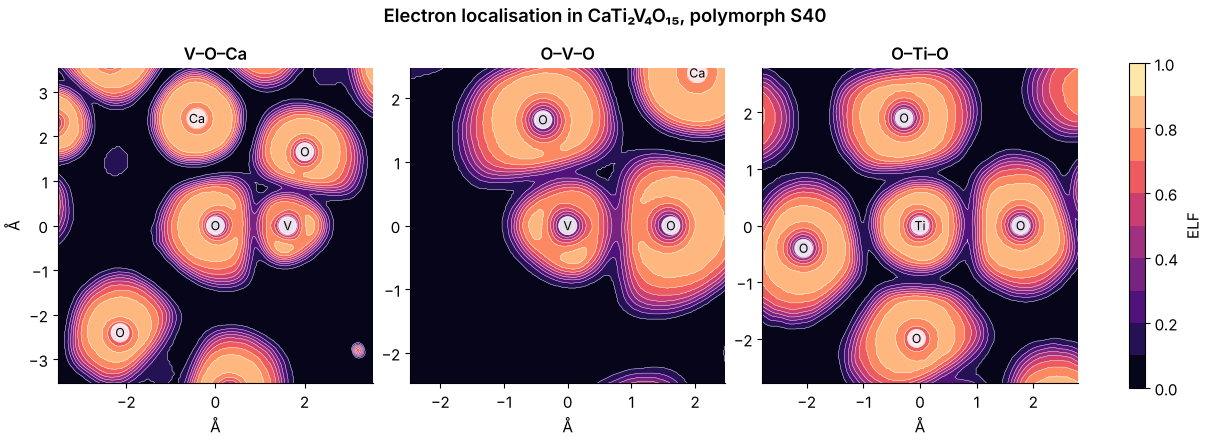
The electron localisation function of the valence electrons in planes through V–O–Ca, O–V–O and O–Ti–O. Atoms within 0.35 Å of a plane are labelled, and values inside their cores mean nothing. Any specks or ragged edges where the density is low are numerical noise.

VASP averages an electron's electrostatic energy in the smooth density over a small sphere round each nucleus. Between atoms of one element, a lower energy tends to bind the core electrons more tightly. It isn't a core level, which also feels exchange and correlation, and the true shape of the atom's own shells inside its sphere. So calculated core levels can split by more or less. These are VASP's values in eV, with the atoms in order of atomic number.

```
 average (electrostatic) potential at core
       1-121.3302       2-121.3146       3-121.3037       4-121.6005       5-121.4562
       6-121.4416       7-121.1366       8-121.6130       9-121.2094      10-121.2465
      11-121.1546      12-121.3040      13-121.3402      14-121.3159      15-121.3340
      16-121.5269      17-121.1845      18-121.1648      19-121.7646      20-121.6241
      21-121.5144      22-121.3414      23-121.7350      24-121.3744      25-121.3447
      26-121.5087      27-121.3133      28-121.6138      29-121.4574      30-121.3106
      31 -99.6865      32 -99.5798      33-107.6552      34-107.6488      35-107.8245
      36-107.8388      37-105.0025      38-105.1738      39-105.0192      40-105.2915
      41-105.1250      42-105.4079      43-105.1989      44-105.4179
```

| Site | Energy at the core (eV) | Below the element's mean (eV) | Madelung potential of the Bader charges (V) | Of the nominal charges (V) |
| --- | --- | --- | --- | --- |
| Ca1 | -99.686 | +0.05 | -14.86 | -22.21 |
| Ca2 | -99.580 | -0.05 | -15.21 | -23.30 |
| Ti1 | -107.655 | -0.09 | -25.64 | -46.24 |
| Ti2 | -107.649 | -0.09 | -25.81 | -46.26 |
| Ti3 | -107.825 | +0.08 | -25.32 | -45.42 |
| Ti4 | -107.839 | +0.10 | -25.44 | -45.61 |
| V1 | -105.002 | -0.20 | -24.66 | -52.35 |
| V2 | -105.174 | -0.03 | -25.78 | -54.10 |
| V3 | -105.019 | -0.19 | -24.97 | -53.14 |
| V4 | -105.291 | +0.09 | -25.58 | -53.36 |
| V5 | -105.125 | -0.08 | -24.67 | -52.81 |
| V6 | -105.408 | +0.20 | -25.54 | -53.25 |
| V7 | -105.199 | -0.01 | -24.75 | -52.34 |
| V8 | -105.418 | +0.21 | -25.66 | -53.79 |
| O1 | -121.330 | -0.07 | +13.64 | +27.45 |
| O2 | -121.315 | -0.08 | +11.75 | +25.51 |
| O3 | -121.304 | -0.09 | +11.25 | +24.60 |
| O4 | -121.600 | +0.20 | +14.68 | +32.23 |
| O5 | -121.456 | +0.06 | +13.52 | +27.57 |
| O6 | -121.442 | +0.05 | +13.78 | +28.02 |
| O7 | -121.137 | -0.26 | +14.60 | +25.54 |
| O8 | -121.613 | +0.22 | +14.69 | +32.72 |
| O9 | -121.209 | -0.19 | +14.19 | +25.81 |
| O10 | -121.246 | -0.15 | +14.54 | +26.32 |
| O11 | -121.155 | -0.24 | +15.01 | +27.06 |
| O12 | -121.304 | -0.09 | +14.28 | +28.45 |
| O13 | -121.340 | -0.06 | +13.56 | +27.43 |
| O14 | -121.316 | -0.08 | +15.55 | +28.19 |
| O15 | -121.334 | -0.06 | +14.85 | +27.51 |
| O16 | -121.527 | +0.13 | +13.85 | +28.13 |
| O17 | -121.184 | -0.21 | +11.50 | +24.92 |
| O18 | -121.165 | -0.23 | +11.24 | +24.88 |
| O19 | -121.765 | +0.37 | +14.89 | +33.17 |
| O20 | -121.624 | +0.23 | +14.08 | +28.39 |
| O21 | -121.514 | +0.12 | +13.79 | +27.83 |
| O22 | -121.341 | -0.05 | +15.02 | +26.41 |
| O23 | -121.735 | +0.34 | +14.75 | +32.46 |
| O24 | -121.374 | -0.02 | +14.42 | +26.48 |
| O25 | -121.345 | -0.05 | +14.14 | +25.96 |
| O26 | -121.509 | +0.11 | +15.04 | +28.31 |
| O27 | -121.313 | -0.08 | +15.32 | +27.71 |
| O28 | -121.614 | +0.22 | +14.08 | +28.50 |
| O29 | -121.457 | +0.06 | +15.05 | +27.99 |
| O30 | -121.311 | -0.09 | +15.27 | +27.90 |

The Madelung potentials are Ewald sums over point charges at the other nuclei. A higher one binds electrons more tightly, but it leaves out the atom's own charge and the shapes of its neighbours, so it need not follow small shifts. Their energy, E = ½ Σ qV, is -13.41 eV per atom with the Bader charges and -52.47 with the nominal ones.

## Thermal expansion and heat capacity of polymorph S40

The phonons here are calculated in the learned interatomic potential that was used for the structure search.

A harmonic crystal doesn't expand. A real one does because its frequencies change with strain, so that straining it can lower the phonons' free energy at the cost of some elastic energy. Two routes are taken. The first expands to first order about the static structure, which gives every direction. The second finds the least of the free energy over several volumes, which also gives the bulk modulus against temperature, but it keeps the static shape of the cell at each volume. Neither includes the change of frequency that the phonons' own amplitudes bring.

### Polymorph S40

The structure (P1, 44 atoms) was taken from DFT and relaxed again in the learned potential, since phonons need a structure at rest in the forces that are used. Its volume went from 14.102 to 14.244 Å³ per atom, a change of 1.0%, and the furthest that an atom moved within the cell was 0.058 Å. The conventional cell is then a = 5.339, b = 7.935 and c = 15.865 Å, with α = 95.2°, β = 97.8° and γ = 108.1°.

The force constants come from moving each of the 44 atoms of the primitive cell by ±0.02 Å along three axes, in a supercell of 2288 atoms. On a mesh of 12×8×4 wave vectors, which avoids Γ, the frequencies reach 31.73 THz and average 11.95 THz. As interpolated, the lowest is imaginary, at 0.24i THz, and the 0.01% of the modes that are imaginary or under 0.1 THz are left out of every sum.

The softest interpolated modes were calculated again in supercells that hold their wave vectors, which are given in the conventional cell's reciprocal axes.

| q | Atoms in the supercell | Lowest mode as interpolated (THz) | Calculated directly (THz) |
| --- | --- | --- | --- |
| (−3/22, 1/22, −4/11) | 968 | 0.48i | 0.99 |
| (1/6, 0, 1/3) | 264 | 0.08i | 1.13 |

The mesh's modes are spread as follows, per atom of the crystal. Each mode is divided among the elements by their shares of its kinetic energy.

| Frequency (THz) | All | O | Ca | Ti | V |
| --- | --- | --- | --- | --- | --- |
| 0.00 to 1.06 | 0.0069 | 0.0028 | 0.0004 | 0.0012 | 0.0024 |
| 1.06 to 2.12 | 0.0707 | 0.0339 | 0.0050 | 0.0112 | 0.0205 |
| 2.12 to 3.17 | 0.1976 | 0.1109 | 0.0136 | 0.0250 | 0.0480 |
| 3.17 to 4.23 | 0.2077 | 0.1169 | 0.0145 | 0.0283 | 0.0481 |
| 4.23 to 5.29 | 0.1954 | 0.1163 | 0.0183 | 0.0256 | 0.0352 |
| 5.29 to 6.35 | 0.1914 | 0.1204 | 0.0232 | 0.0198 | 0.0280 |
| 6.35 to 7.40 | 0.2107 | 0.1363 | 0.0255 | 0.0200 | 0.0288 |
| 7.40 to 8.46 | 0.2202 | 0.1539 | 0.0161 | 0.0188 | 0.0314 |
| 8.46 to 9.52 | 0.1741 | 0.1203 | 0.0087 | 0.0193 | 0.0258 |
| 9.52 to 10.58 | 0.2196 | 0.1727 | 0.0049 | 0.0164 | 0.0255 |
| 10.58 to 11.64 | 0.1986 | 0.1588 | 0.0029 | 0.0155 | 0.0214 |
| 11.64 to 12.69 | 0.1764 | 0.1453 | 0.0015 | 0.0142 | 0.0154 |
| 12.69 to 13.75 | 0.0924 | 0.0658 | 0.0005 | 0.0159 | 0.0103 |
| 13.75 to 14.81 | 0.0438 | 0.0247 | 0.0002 | 0.0134 | 0.0054 |
| 14.81 to 15.87 | 0.0214 | 0.0086 | 0.0001 | 0.0104 | 0.0024 |
| 15.87 to 16.93 | 0.0624 | 0.0280 | 0.0002 | 0.0021 | 0.0320 |
| 16.93 to 17.98 | 0.0285 | 0.0145 | 0.0001 | 0.0012 | 0.0128 |
| 17.98 to 19.04 | 0.0286 | 0.0218 | 0.0000 | 0.0008 | 0.0060 |
| 19.04 to 20.10 | 0.0296 | 0.0215 | 0.0000 | 0.0013 | 0.0069 |
| 20.10 to 21.16 | 0.0587 | 0.0396 | 0.0000 | 0.0022 | 0.0169 |
| 21.16 to 22.21 | 0.0488 | 0.0305 | 0.0000 | 0.0015 | 0.0167 |
| 22.21 to 23.27 | 0.0850 | 0.0531 | 0.0001 | 0.0027 | 0.0291 |
| 23.27 to 24.33 | 0.0323 | 0.0211 | 0.0000 | 0.0009 | 0.0103 |
| 24.33 to 25.39 | 0.0449 | 0.0303 | 0.0000 | 0.0010 | 0.0136 |
| 25.39 to 26.45 | 0.0361 | 0.0288 | 0.0001 | 0.0002 | 0.0071 |
| 26.45 to 27.50 | 0.0447 | 0.0381 | 0.0001 | 0.0004 | 0.0061 |
| 27.50 to 28.56 | 0.0749 | 0.0697 | 0.0000 | 0.0009 | 0.0043 |
| 28.56 to 29.62 | 0.1009 | 0.0817 | 0.0001 | 0.0007 | 0.0183 |
| 29.62 to 30.68 | 0.0464 | 0.0368 | 0.0001 | 0.0004 | 0.0091 |
| 30.68 to 31.74 | 0.0509 | 0.0420 | 0.0000 | 0.0014 | 0.0075 |

#### Heat capacity and entropy

With x = hν/kT, a mode adds k·x²eˣ/(eˣ − 1)² to the heat capacity, k[x/(eˣ − 1) − ln(1 − e⁻ˣ)] to the entropy, and hν/2 + kT ln(1 − e⁻ˣ) to the free energy. These are averaged over the mesh, and given per atom. The mean square frequency is 211.64 THz², which corresponds to a Debye temperature of (h/k)·√(5⟨ν²⟩/3) = 901 K.

| T (K) | Free energy (meV) | Energy (meV) | Entropy (k) | Cv (k) | Cv (J/(g K)) |
| --- | --- | --- | --- | --- | --- |
| 0 | 74.16 | 74.16 | 0.0000 | 0.0000 | 0.0000 |
| 30 | 74.13 | 74.25 | 0.0469 | 0.1272 | 0.0401 |
| 40 | 74.07 | 74.41 | 0.0977 | 0.2335 | 0.0737 |
| 50 | 73.96 | 74.66 | 0.1622 | 0.3505 | 0.1106 |
| 75 | 73.40 | 75.74 | 0.3621 | 0.6569 | 0.2073 |
| 100 | 72.38 | 77.48 | 0.5918 | 0.9488 | 0.2995 |
| 125 | 70.84 | 79.80 | 0.8317 | 1.2044 | 0.3801 |
| 150 | 68.79 | 82.64 | 1.0710 | 1.4206 | 0.4484 |
| 200 | 63.18 | 89.52 | 1.5285 | 1.7577 | 0.5547 |
| 250 | 55.68 | 97.66 | 1.9487 | 2.0060 | 0.6331 |
| 300 | 46.44 | 106.73 | 2.3318 | 2.1943 | 0.6926 |
| 350 | 35.63 | 116.51 | 2.6815 | 2.3393 | 0.7383 |
| 400 | 23.38 | 126.84 | 3.0015 | 2.4519 | 0.7739 |
| 450 | 9.80 | 137.60 | 3.2956 | 2.5403 | 0.8018 |
| 500 | −4.99 | 148.70 | 3.5670 | 2.6103 | 0.8239 |
| 600 | −37.87 | 171.66 | 4.0525 | 2.7117 | 0.8559 |
| 700 | −74.65 | 195.34 | 4.4760 | 2.7794 | 0.8772 |
| 800 | −114.87 | 219.51 | 4.8504 | 2.8264 | 0.8921 |
| 900 | −158.14 | 244.02 | 5.1853 | 2.8601 | 0.9027 |
| 1000 | −204.15 | 268.78 | 5.4880 | 2.8851 | 0.9106 |

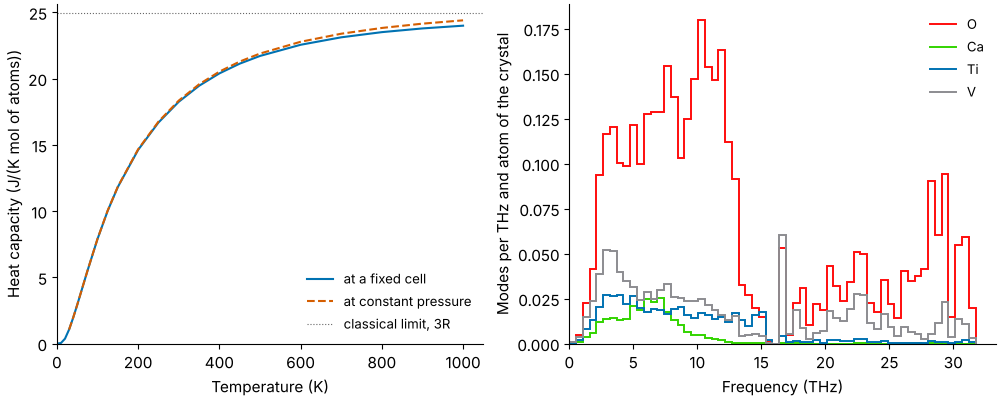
The lattice's heat capacity in S40 (left), and the density of the phonons from which it comes, divided among the elements by their shares of each mode's kinetic energy (right).

#### Stiffness

The cell was strained by ±0.6% in each of the six Voigt directions, with shears as engineering strains, and its atoms were relaxed each time. x, y and z are the Cartesian axes in which the conventional cell's unit vectors are a = (1.000, 0.000, 0.000), b = (−0.310, 0.951, 0.000), c = (−0.136, −0.140, 0.981). Stresses are in GPa, and positive in tension.

| Strain | xx | yy | zz | yz | xz | xy | Energy (meV/atom) | Largest shift (Å) |
| --- | --- | --- | --- | --- | --- | --- | --- | --- |
| +xx | 0.564 | 0.196 | 0.126 | −0.061 | 0.017 | 0.045 | 0.150 | 0.027 |
| −xx | −0.560 | −0.198 | −0.129 | 0.060 | −0.015 | −0.044 | 0.149 | 0.026 |
| +yy | 0.193 | 0.962 | 0.203 | −0.098 | 0.011 | 0.059 | 0.258 | 0.021 |
| −yy | −0.200 | −0.987 | −0.211 | 0.106 | −0.010 | −0.063 | 0.262 | 0.021 |
| +zz | 0.126 | 0.202 | 0.403 | −0.072 | 0.019 | 0.008 | 0.111 | 0.021 |
| −zz | −0.129 | −0.212 | −0.422 | 0.070 | −0.019 | −0.007 | 0.114 | 0.021 |
| +yz | −0.062 | −0.103 | −0.072 | 0.172 | 0.024 | −0.010 | 0.048 | 0.016 |
| −yz | 0.060 | 0.102 | 0.070 | −0.174 | −0.021 | 0.012 | 0.049 | 0.016 |
| +xz | 0.016 | 0.010 | 0.018 | 0.023 | 0.152 | −0.024 | 0.043 | 0.021 |
| −xz | −0.016 | −0.011 | −0.020 | −0.023 | −0.144 | 0.024 | 0.041 | 0.023 |
| +xy | 0.045 | 0.061 | 0.007 | −0.012 | −0.023 | 0.174 | 0.049 | 0.013 |
| −xy | −0.043 | −0.060 | −0.007 | 0.010 | 0.025 | −0.173 | 0.048 | 0.013 |

Each column of the stiffness is the difference between two such stresses over 0.012. So C₁₁ = (0.564 − (−0.560))/0.012 = 93.7 GPa. Making the matrix symmetric and giving it the relaxed structure's symmetry changes no entry by more than 0.1 GPa.

| C (GPa) | xx | yy | zz | yz | xz | xy |
| --- | --- | --- | --- | --- | --- | --- |
| xx | 93.7 | 32.8 | 21.3 | −10.1 | 2.6 | 7.4 |
| yy | 32.8 | 162.4 | 34.6 | −17.0 | 1.8 | 10.1 |
| zz | 21.3 | 34.6 | 68.8 | −11.8 | 3.2 | 1.2 |
| yz | −10.1 | −17.0 | −11.8 | 28.8 | 3.8 | −1.8 |
| xz | 2.6 | 1.8 | 3.2 | 3.8 | 24.6 | −4.0 |
| xy | 7.4 | 10.1 | 1.2 | −1.8 | −4.0 | 28.9 |

Its least eigenvalue is 19.2 GPa, so it resists every strain. Its inverse is the compliance S, and one over the sum of S's upper left nine entries is the static bulk modulus under even pressure, 41.8 GPa.

#### Grüneisen parameters

The force constants were calculated again in each of the twelve strained cells. A mode with eigenvector e and angular frequency ω then has γᵢ = −⟨e|∂D/∂εᵢ|e⟩/(2ω²) = −∂ln ω/∂εᵢ, where D is the dynamical matrix, and its volume parameter is the mean of γ along x, y and z. The optical modes at Γ are these. Modes within 0.005 THz share their mean. No separate long-range electric term is added to the phonons, so the splitting of longitudinal from transverse optical modes is missing at Γ and rough near it.

| Mode | THz | Mostly | γ xx | γ yy | γ zz | γ volume |
| --- | --- | --- | --- | --- | --- | --- |
| 4 | 1.25 | O 39% | 0.45 | 0.37 | 1.25 | 0.69 |
| 5 | 1.50 | O 41% | 1.29 | 2.93 | 2.75 | 2.32 |
| 6 | 2.06 | O 51% | −0.87 | −1.14 | 0.69 | −0.44 |
| 7 | 2.15 | O 50% | −0.95 | −2.12 | 0.97 | −0.70 |
| 8 | 2.40 | O 52% | −1.31 | −3.00 | −0.29 | −1.54 |
| 9 | 2.44 | O 53% | −1.37 | −1.41 | −0.39 | −1.06 |
| 10 | 2.48 | O 70% | −1.51 | −0.24 | 0.11 | −0.55 |
| 11 | 2.57 | O 64% | 1.93 | 0.45 | 0.82 | 1.07 |
| 12 | 2.69 | O 66% | −2.03 | −1.35 | 0.78 | −0.87 |
| 13 | 2.95 | O 69% | 0.26 | −0.31 | 0.66 | 0.20 |
| 14 | 3.03 | O 49% | 0.33 | −0.87 | 0.22 | −0.11 |
| 15 | 3.19 | O 59% | 1.54 | 1.56 | 1.66 | 1.59 |
| 16 | 3.26 | O 47% | 1.45 | 1.37 | 1.15 | 1.32 |
| 17 | 3.38 | O 56% | 0.53 | 0.24 | 0.89 | 0.55 |
| 18 | 3.43 | O 50% | 0.88 | 4.75 | 1.20 | 2.28 |
| 19 | 3.50 | O 65% | −0.19 | 0.37 | 0.77 | 0.32 |
| 20 | 3.57 | O 68% | −0.09 | 0.78 | 1.60 | 0.76 |
| 21 | 3.80 | O 49% | 1.01 | 4.49 | 2.00 | 2.50 |
| 22 | 3.99 | O 67% | 1.62 | 1.48 | 1.31 | 1.47 |
| 23 | 4.15 | O 59% | 0.13 | 2.01 | 1.68 | 1.27 |
| 24 | 4.22 | O 70% | 0.71 | 1.32 | 0.76 | 0.93 |
| 25 | 4.34 | O 67% | 0.91 | 0.76 | 1.19 | 0.96 |
| 26 | 4.44 | O 71% | 1.46 | 0.94 | 0.97 | 1.12 |
| 27 | 4.69 | O 68% | −1.34 | 0.12 | 2.72 | 0.50 |
| 28 | 4.78 | O 69% | 0.06 | 0.70 | 0.65 | 0.47 |
| 29 | 4.92 | O 63% | 0.64 | −0.03 | 0.92 | 0.51 |
| 30 | 4.98 | O 52% | 1.43 | 0.95 | 0.53 | 0.97 |
| 31 | 5.13 | O 78% | −0.46 | 0.09 | 0.89 | 0.18 |
| 32 | 5.20 | O 61% | −0.64 | 1.29 | 2.99 | 1.21 |
| 33 | 5.43 | O 58% | 0.24 | 1.08 | 2.22 | 1.18 |
| 34 | 5.59 | O 49% | 1.03 | 1.00 | 1.74 | 1.26 |
| 35 | 5.67 | O 71% | 0.49 | 0.41 | 0.89 | 0.60 |
| 36 | 5.76 | O 70% | 1.00 | 1.05 | 0.85 | 0.97 |
| 37 | 5.90 | O 63% | 0.33 | 0.70 | 0.27 | 0.43 |
| 38 | 6.04 | O 65% | 0.35 | 0.44 | 1.13 | 0.64 |
| 39 | 6.14 | O 61% | 0.15 | 0.79 | 0.40 | 0.45 |
| 40 | 6.26 | O 63% | 0.12 | 0.76 | 0.99 | 0.62 |
| 41 | 6.31 | O 51% | 0.60 | 0.20 | 0.55 | 0.45 |
| 42 | 6.45 | O 73% | −0.05 | 0.47 | 0.41 | 0.27 |
| 43 | 6.64 | O 57% | 0.78 | 0.43 | 0.87 | 0.70 |
| 44 | 6.81 | O 80% | 0.38 | 0.11 | 0.54 | 0.34 |
| 45 | 6.89 | O 59% | 0.36 | 0.67 | 1.17 | 0.73 |
| 46 | 7.04 | O 59% | 0.85 | 0.83 | 0.25 | 0.64 |
| 47 | 7.14 | O 50% | 0.82 | 0.61 | 1.30 | 0.91 |
| 48 | 7.25 | O 57% | 1.42 | 1.04 | 0.85 | 1.10 |
| 49 | 7.35 | O 56% | 1.56 | 1.27 | 0.42 | 1.08 |
| 50 | 7.43 | O 67% | 1.20 | 1.22 | 0.80 | 1.07 |
| 51 | 7.56 | O 61% | 1.16 | 0.37 | 0.41 | 0.65 |
| 52 | 7.81 | O 77% | 0.62 | 0.67 | 0.93 | 0.74 |
| 53 | 7.86 | O 73% | 0.73 | 0.29 | 0.53 | 0.51 |
| 54 | 8.00 | O 78% | 0.45 | −0.35 | 0.29 | 0.13 |
| 55 | 8.08 | O 66% | 0.32 | 0.27 | 0.26 | 0.28 |
| 56 | 8.17 | O 75% | 0.67 | 0.29 | 0.61 | 0.52 |
| 57 | 8.36 | O 79% | 0.71 | 0.17 | 0.34 | 0.41 |
| 58 | 8.47 | O 64% | 0.59 | 0.65 | 0.72 | 0.65 |
| 59 | 8.58 | O 59% | 0.24 | 0.72 | 1.07 | 0.68 |
| 60 | 8.87 | O 55% | 1.19 | 0.91 | 0.50 | 0.87 |
| 61 | 9.18 | O 62% | 0.19 | 0.83 | 0.48 | 0.50 |
| 62 | 9.35 | O 73% | 0.24 | 1.11 | 0.29 | 0.55 |
| 63 | 9.39 | O 71% | 0.23 | 0.99 | 0.29 | 0.51 |
| 64 | 9.49 | O 92% | −0.16 | 0.01 | 0.08 | −0.02 |
| 65 | 9.61 | O 91% | −0.04 | 0.08 | 0.22 | 0.08 |
| 66 | 9.87 | O 74% | 0.63 | 0.54 | 0.39 | 0.52 |
| 67 | 9.92 | O 70% | 0.52 | 0.37 | 0.47 | 0.45 |
| 68 | 10.00 | O 82% | 0.42 | 0.36 | 0.26 | 0.35 |
| 69 | 10.05 | O 67% | 0.28 | 0.14 | 0.35 | 0.26 |
| 70 | 10.17 | O 79% | 0.77 | 0.24 | 0.22 | 0.41 |
| 71 | 10.37 | O 76% | 0.72 | 0.73 | 0.41 | 0.62 |
| 72 | 10.46 | O 93% | 0.65 | 0.74 | 0.65 | 0.68 |
| 73 | 10.50 | O 82% | 1.15 | 0.26 | 0.48 | 0.63 |
| 74 | 10.55 | O 92% | 0.65 | 1.13 | 0.91 | 0.90 |
| 75 | 10.68 | O 80% | 0.16 | 0.28 | 0.49 | 0.31 |
| 76 | 10.76 | O 79% | 1.22 | 0.40 | 0.28 | 0.64 |
| 77 | 10.80 | O 69% | 0.56 | 0.79 | 0.29 | 0.55 |
| 78 | 10.93 | O 85% | 0.87 | 0.75 | 0.69 | 0.77 |
| 79 | 10.95 | O 80% | 1.06 | 1.04 | 0.43 | 0.85 |
| 80 | 11.00 | O 84% | 1.18 | 0.92 | 0.62 | 0.91 |
| 81 | 11.11 | O 79% | 0.25 | 0.48 | 0.17 | 0.30 |
| 82 | 11.28 | O 71% | 0.19 | 0.18 | 0.24 | 0.20 |
| 83 | 11.33 | O 83% | 0.97 | 0.32 | 0.18 | 0.49 |
| 84 | 11.54 | O 79% | 0.63 | 0.96 | 0.92 | 0.84 |
| 85 | 11.81 | O 82% | 0.74 | 0.84 | 0.59 | 0.73 |
| 86 | 11.91 | O 83% | 0.78 | 1.03 | 0.53 | 0.78 |
| 87 | 12.11 | O 74% | 0.35 | 0.76 | 0.60 | 0.57 |
| 88 | 12.22 | O 90% | 1.10 | 0.64 | 0.47 | 0.74 |
| 89 | 12.47 | O 87% | 0.58 | 0.93 | 0.86 | 0.79 |
| 90 | 12.50 | O 89% | 0.71 | 0.56 | 0.55 | 0.61 |
| 91 | 12.77 | O 81% | −0.17 | 0.09 | 0.50 | 0.14 |
| 92 | 12.82 | O 77% | 0.10 | 0.36 | 0.49 | 0.32 |
| 93 | 12.89 | O 83% | −0.24 | 0.00 | 0.58 | 0.11 |
| 94 | 12.98 | O 68% | 0.21 | 0.57 | 0.49 | 0.42 |
| 95 | 13.56 | Ti 64% | 0.44 | 1.19 | 0.63 | 0.76 |
| 96 | 13.57 | O 76% | 0.70 | 0.39 | 0.68 | 0.59 |
| 97 | 13.94 | O 50% | 1.23 | 1.84 | 1.07 | 1.38 |
| 98 | 14.54 | O 59% | 0.61 | 0.67 | 0.55 | 0.61 |
| 99 | 16.55 | V 52% | 0.65 | 0.90 | 0.43 | 0.66 |
| 100 | 16.73 | V 51% | 0.56 | 0.94 | 0.40 | 0.63 |
| 101 | 16.89 | V 51% | 0.54 | 0.82 | 0.43 | 0.60 |
| 102 | 17.66 | O 53% | 0.62 | 1.45 | 0.46 | 0.84 |
| 103 | 18.22 | O 80% | 0.97 | 1.80 | 0.75 | 1.17 |
| 104 | 18.95 | O 75% | 0.45 | 0.97 | 0.47 | 0.63 |
| 105 | 20.64 | O 64% | 0.71 | 0.97 | 0.27 | 0.65 |
| 106 | 20.71 | O 68% | 1.36 | 1.27 | 0.29 | 0.97 |
| 107 | 21.12 | O 66% | 0.99 | 1.17 | 0.26 | 0.81 |
| 108 | 21.26 | O 65% | 0.72 | 1.03 | 0.18 | 0.64 |
| 109 | 21.60 | O 65% | 0.91 | 1.11 | 0.19 | 0.74 |
| 110 | 21.78 | O 57% | 0.44 | 0.86 | 0.31 | 0.54 |
| 111 | 21.91 | O 61% | 0.32 | 0.92 | 0.22 | 0.49 |
| 112 | 22.17 | O 62% | 0.63 | 0.99 | 0.44 | 0.68 |
| 113 | 22.32 | O 68% | 0.36 | 0.78 | −0.01 | 0.38 |
| 114 | 22.45 | O 69% | 0.28 | 0.79 | 0.09 | 0.39 |
| 115 | 22.70 | O 62% | 0.27 | 1.05 | 0.61 | 0.64 |
| 116 | 23.05 | O 61% | 0.13 | 0.33 | 0.49 | 0.32 |
| 117 | 24.60 | O 68% | 0.01 | 0.75 | 0.15 | 0.30 |
| 118 | 24.86 | O 65% | 0.23 | 0.58 | 0.09 | 0.30 |
| 119 | 25.88 | O 82% | 0.28 | 0.46 | 0.02 | 0.25 |
| 120 | 27.21 | O 91% | 0.14 | 0.44 | −0.02 | 0.18 |
| 121 | 27.56 | O 91% | 0.19 | 0.57 | −0.11 | 0.22 |
| 122 | 27.93 | O 93% | 0.23 | 0.53 | 0.10 | 0.29 |
| 123 | 28.16 | O 94% | 0.26 | 0.42 | 0.02 | 0.24 |
| 124 | 28.67 | O 83% | 0.32 | 0.51 | 0.17 | 0.34 |
| 125 | 28.97 | O 78% | 0.08 | 0.12 | 0.12 | 0.11 |
| 126 | 29.22 | O 80% | 0.00 | 0.09 | 0.21 | 0.10 |
| 127 | 29.35 | O 79% | 0.00 | 0.06 | 0.21 | 0.09 |
| 128 | 29.41 | O 90% | 0.29 | 0.19 | 0.20 | 0.23 |
| 129 | 29.63 | O 89% | 0.23 | 0.23 | 0.18 | 0.22 |
| 130 | 30.23 | O 72% | 0.08 | 0.17 | 0.16 | 0.14 |
| 131 | 30.96 | O 83% | 0.23 | 0.45 | 0.24 | 0.30 |
| 132 | 31.57 | O 83% | 0.26 | 0.51 | 0.28 | 0.35 |

Over the whole mesh, with the branches numbered by frequency at each wave vector:

| Branch | Range (THz) | Mean γ | Its standard deviation | Heat capacity at 300 K (k) | Mostly |
| --- | --- | --- | --- | --- | --- |
| 1 | 0.24i to 1.82 | −1.63 | 1.13 | 0.980 | O 49% |
| 2 | 0.36 to 2.18 | −1.27 | 1.39 | 0.994 | O 50% |
| 3 | 0.48 to 2.42 | −0.49 | 0.85 | 0.992 | O 47% |
| 4 | 1.09 to 2.54 | −0.54 | 0.93 | 0.991 | O 51% |
| 5 | 1.21 to 2.64 | −0.83 | 1.08 | 0.989 | O 56% |
| 6 | 1.60 to 2.78 | −0.71 | 0.94 | 0.988 | O 56% |
| 7 | 2.16 to 2.85 | −0.68 | 0.71 | 0.986 | O 55% |
| 8 | 2.34 to 2.98 | −0.51 | 0.69 | 0.985 | O 54% |
| 9 | 2.40 to 3.04 | −0.30 | 0.65 | 0.984 | O 54% |
| 10 | 2.53 to 3.14 | −0.17 | 0.68 | 0.982 | O 56% |
| 11 | 2.64 to 3.24 | −0.11 | 0.63 | 0.981 | O 57% |
| 12 | 2.74 to 3.33 | 0.09 | 0.65 | 0.980 | O 56% |
| 13 | 2.92 to 3.44 | 0.01 | 0.40 | 0.978 | O 57% |
| 14 | 3.01 to 3.52 | 0.03 | 0.39 | 0.977 | O 56% |
| 15 | 3.16 to 3.69 | 0.45 | 0.46 | 0.975 | O 56% |
| 16 | 3.26 to 3.81 | 0.51 | 0.38 | 0.974 | O 56% |
| 17 | 3.36 to 3.93 | 0.62 | 0.37 | 0.972 | O 55% |
| 18 | 3.44 to 4.01 | 0.66 | 0.33 | 0.971 | O 56% |
| 19 | 3.54 to 4.15 | 0.82 | 0.32 | 0.969 | O 55% |
| 20 | 3.65 to 4.24 | 0.87 | 0.46 | 0.967 | O 56% |
| 21 | 3.79 to 4.35 | 0.81 | 0.39 | 0.965 | O 57% |
| 22 | 3.99 to 4.46 | 0.68 | 0.26 | 0.962 | O 59% |
| 23 | 4.09 to 4.64 | 0.71 | 0.31 | 0.960 | O 55% |
| 24 | 4.21 to 4.73 | 0.84 | 0.28 | 0.957 | O 59% |
| 25 | 4.36 to 4.91 | 0.92 | 0.30 | 0.955 | O 61% |
| 26 | 4.49 to 5.02 | 0.89 | 0.26 | 0.952 | O 63% |
| 27 | 4.70 to 5.15 | 0.80 | 0.28 | 0.950 | O 62% |
| 28 | 4.77 to 5.23 | 0.78 | 0.27 | 0.948 | O 59% |
| 29 | 4.89 to 5.36 | 0.77 | 0.26 | 0.946 | O 59% |
| 30 | 4.96 to 5.49 | 0.86 | 0.21 | 0.943 | O 58% |
| 31 | 5.14 to 5.60 | 0.55 | 0.27 | 0.940 | O 62% |
| 32 | 5.21 to 5.72 | 0.56 | 0.26 | 0.938 | O 62% |
| 33 | 5.39 to 5.85 | 0.62 | 0.24 | 0.935 | O 63% |
| 34 | 5.56 to 5.97 | 0.63 | 0.25 | 0.932 | O 61% |
| 35 | 5.64 to 6.05 | 0.58 | 0.22 | 0.928 | O 64% |
| 36 | 5.84 to 6.17 | 0.62 | 0.23 | 0.926 | O 63% |
| 37 | 5.99 to 6.28 | 0.48 | 0.20 | 0.923 | O 66% |
| 38 | 6.08 to 6.41 | 0.59 | 0.15 | 0.920 | O 65% |
| 39 | 6.16 to 6.50 | 0.59 | 0.20 | 0.918 | O 66% |
| 40 | 6.30 to 6.63 | 0.54 | 0.19 | 0.915 | O 65% |
| 41 | 6.39 to 6.72 | 0.52 | 0.17 | 0.912 | O 66% |
| 42 | 6.46 to 6.79 | 0.54 | 0.21 | 0.909 | O 66% |
| 43 | 6.66 to 6.97 | 0.54 | 0.26 | 0.906 | O 65% |
| 44 | 6.84 to 7.07 | 0.54 | 0.20 | 0.903 | O 66% |
| 45 | 6.96 to 7.23 | 0.55 | 0.24 | 0.900 | O 63% |
| 46 | 7.03 to 7.31 | 0.54 | 0.23 | 0.897 | O 63% |
| 47 | 7.14 to 7.46 | 0.57 | 0.24 | 0.894 | O 64% |
| 48 | 7.19 to 7.58 | 0.61 | 0.24 | 0.891 | O 67% |
| 49 | 7.27 to 7.63 | 0.65 | 0.20 | 0.888 | O 69% |
| 50 | 7.37 to 7.72 | 0.63 | 0.21 | 0.885 | O 69% |
| 51 | 7.38 to 7.83 | 0.56 | 0.20 | 0.883 | O 68% |
| 52 | 7.54 to 8.02 | 0.45 | 0.22 | 0.879 | O 71% |
| 53 | 7.61 to 8.11 | 0.44 | 0.21 | 0.877 | O 71% |
| 54 | 7.73 to 8.22 | 0.45 | 0.20 | 0.873 | O 72% |
| 55 | 7.85 to 8.32 | 0.49 | 0.17 | 0.870 | O 71% |
| 56 | 7.95 to 8.43 | 0.44 | 0.14 | 0.866 | O 69% |
| 57 | 8.08 to 8.55 | 0.50 | 0.15 | 0.863 | O 68% |
| 58 | 8.29 to 8.69 | 0.53 | 0.15 | 0.859 | O 65% |
| 59 | 8.42 to 8.90 | 0.56 | 0.25 | 0.855 | O 65% |
| 60 | 8.52 to 9.18 | 0.56 | 0.23 | 0.850 | O 66% |
| 61 | 8.69 to 9.26 | 0.56 | 0.17 | 0.846 | O 66% |
| 62 | 8.84 to 9.35 | 0.64 | 0.24 | 0.842 | O 69% |
| 63 | 9.01 to 9.50 | 0.45 | 0.14 | 0.836 | O 72% |
| 64 | 9.15 to 9.60 | 0.48 | 0.21 | 0.833 | O 74% |
| 65 | 9.33 to 9.73 | 0.43 | 0.21 | 0.828 | O 77% |
| 66 | 9.43 to 9.92 | 0.46 | 0.18 | 0.824 | O 77% |
| 67 | 9.57 to 9.99 | 0.44 | 0.15 | 0.819 | O 77% |
| 68 | 9.66 to 10.08 | 0.46 | 0.14 | 0.816 | O 77% |
| 69 | 9.74 to 10.17 | 0.44 | 0.12 | 0.812 | O 77% |
| 70 | 9.84 to 10.30 | 0.40 | 0.13 | 0.809 | O 79% |
| 71 | 9.93 to 10.40 | 0.46 | 0.12 | 0.806 | O 80% |
| 72 | 10.04 to 10.47 | 0.51 | 0.14 | 0.802 | O 80% |
| 73 | 10.14 to 10.59 | 0.67 | 0.15 | 0.799 | O 82% |
| 74 | 10.23 to 10.64 | 0.66 | 0.18 | 0.796 | O 82% |
| 75 | 10.31 to 10.76 | 0.68 | 0.13 | 0.793 | O 80% |
| 76 | 10.38 to 10.84 | 0.72 | 0.14 | 0.790 | O 79% |
| 77 | 10.66 to 11.01 | 0.54 | 0.14 | 0.785 | O 77% |
| 78 | 10.72 to 11.15 | 0.62 | 0.20 | 0.780 | O 77% |
| 79 | 10.91 to 11.24 | 0.61 | 0.22 | 0.776 | O 81% |
| 80 | 10.97 to 11.47 | 0.70 | 0.19 | 0.772 | O 82% |
| 81 | 11.08 to 11.54 | 0.66 | 0.12 | 0.769 | O 79% |
| 82 | 11.22 to 11.61 | 0.65 | 0.12 | 0.763 | O 80% |
| 83 | 11.31 to 11.74 | 0.71 | 0.09 | 0.759 | O 82% |
| 84 | 11.51 to 11.85 | 0.74 | 0.08 | 0.754 | O 81% |
| 85 | 11.59 to 12.04 | 0.74 | 0.08 | 0.749 | O 82% |
| 86 | 11.76 to 12.12 | 0.73 | 0.09 | 0.745 | O 83% |
| 87 | 11.86 to 12.23 | 0.69 | 0.07 | 0.741 | O 85% |
| 88 | 11.96 to 12.37 | 0.69 | 0.09 | 0.737 | O 84% |
| 89 | 12.05 to 12.47 | 0.67 | 0.07 | 0.733 | O 84% |
| 90 | 12.11 to 12.59 | 0.66 | 0.09 | 0.730 | O 82% |
| 91 | 12.31 to 12.77 | 0.48 | 0.12 | 0.722 | O 76% |
| 92 | 12.59 to 12.90 | 0.38 | 0.13 | 0.714 | O 78% |
| 93 | 12.73 to 13.07 | 0.41 | 0.14 | 0.710 | O 74% |
| 94 | 12.93 to 13.49 | 0.44 | 0.13 | 0.701 | O 67% |
| 95 | 13.03 to 13.78 | 0.49 | 0.12 | 0.690 | O 65% |
| 96 | 13.63 to 14.19 | 0.56 | 0.13 | 0.674 | O 68% |
| 97 | 13.95 to 15.34 | 0.85 | 0.17 | 0.644 | Ti 45% |
| 98 | 14.23 to 15.49 | 0.96 | 0.23 | 0.635 | O 46% |
| 99 | 16.41 to 16.64 | 0.70 | 0.02 | 0.577 | V 51% |
| 100 | 16.58 to 16.88 | 0.63 | 0.02 | 0.570 | V 51% |
| 101 | 16.71 to 17.02 | 0.62 | 0.01 | 0.564 | V 51% |
| 102 | 17.54 to 17.70 | 0.84 | 0.01 | 0.536 | O 53% |
| 103 | 18.16 to 18.54 | 1.21 | 0.02 | 0.511 | O 77% |
| 104 | 18.95 to 19.60 | 0.55 | 0.04 | 0.480 | O 74% |
| 105 | 19.90 to 20.67 | 0.79 | 0.07 | 0.446 | O 69% |
| 106 | 19.95 to 20.83 | 0.82 | 0.09 | 0.442 | O 70% |
| 107 | 20.39 to 21.50 | 0.72 | 0.07 | 0.423 | O 64% |
| 108 | 20.65 to 21.59 | 0.67 | 0.07 | 0.417 | O 65% |
| 109 | 21.65 to 22.35 | 0.61 | 0.07 | 0.386 | O 62% |
| 110 | 21.80 to 22.93 | 0.58 | 0.06 | 0.377 | O 62% |
| 111 | 21.95 to 23.03 | 0.57 | 0.06 | 0.373 | O 62% |
| 112 | 22.17 to 23.23 | 0.51 | 0.10 | 0.367 | O 62% |
| 113 | 22.36 to 23.67 | 0.53 | 0.06 | 0.356 | O 64% |
| 114 | 22.70 to 24.20 | 0.46 | 0.07 | 0.346 | O 64% |
| 115 | 22.83 to 24.67 | 0.34 | 0.05 | 0.324 | O 66% |
| 116 | 23.13 to 25.15 | 0.30 | 0.02 | 0.311 | O 67% |
| 117 | 24.62 to 26.36 | 0.25 | 0.02 | 0.288 | O 76% |
| 118 | 24.84 to 26.47 | 0.26 | 0.02 | 0.278 | O 79% |
| 119 | 26.21 to 27.17 | 0.22 | 0.02 | 0.258 | O 85% |
| 120 | 26.81 to 27.52 | 0.24 | 0.03 | 0.252 | O 85% |
| 121 | 27.54 to 28.11 | 0.23 | 0.04 | 0.235 | O 93% |
| 122 | 27.89 to 28.29 | 0.25 | 0.04 | 0.231 | O 93% |
| 123 | 28.14 to 28.68 | 0.23 | 0.04 | 0.224 | O 92% |
| 124 | 28.39 to 28.97 | 0.23 | 0.05 | 0.219 | O 89% |
| 125 | 28.88 to 29.20 | 0.13 | 0.03 | 0.213 | O 80% |
| 126 | 29.18 to 29.31 | 0.12 | 0.02 | 0.207 | O 80% |
| 127 | 29.33 to 29.62 | 0.10 | 0.04 | 0.204 | O 79% |
| 128 | 29.42 to 29.79 | 0.15 | 0.03 | 0.201 | O 80% |
| 129 | 29.63 to 30.54 | 0.20 | 0.02 | 0.187 | O 79% |
| 130 | 30.12 to 30.88 | 0.24 | 0.05 | 0.183 | O 80% |
| 131 | 30.66 to 31.33 | 0.30 | 0.04 | 0.175 | O 83% |
| 132 | 30.81 to 31.73 | 0.32 | 0.04 | 0.171 | O 83% |

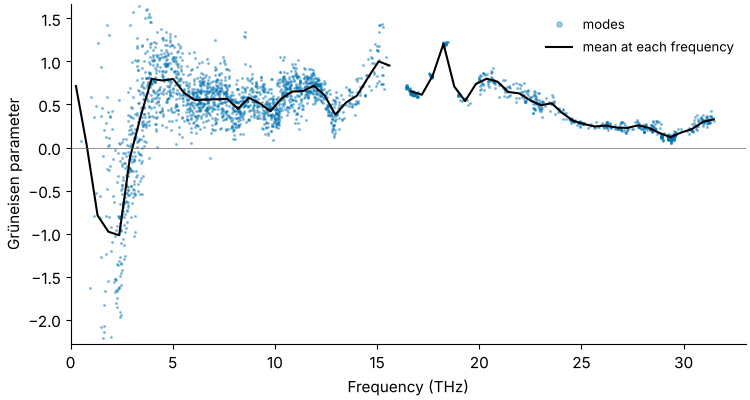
The volume Grüneisen parameters of 2,500 modes of S40 picked at random from the mesh, of which 24 lie outside the plot. A positive one softens as the crystal swells. Modes with a negative one hold 10.6% of the heat capacity at 300 K.

#### Expansion to first order

Warming at a fixed cell builds up a thermal pressure, positive in compression, whose slope with temperature is Σ c·γᵢ/V over the modes, where c is a mode's heat capacity. Letting the cell yield turns that into α = S·Σ c·γ/V. At 300 K, Cv = 2.1943 k per atom and V = 14.244 Å³ per atom, so Cv/V = 2.1269 MPa/K.

| Direction | γ, weighted by heat capacity | Thermal pressure's slope (MPa/K) | α (10⁻⁶/K) |
| --- | --- | --- | --- |
| xx | 0.255 | 0.543 | 1.91 |
| yy | 0.432 | 0.919 | 1.97 |
| zz | 0.625 | 1.329 | 19.42 |
| yz | −0.106 | −0.225 | 4.38 |
| xz | −0.175 | −0.372 | −19.04 |
| xy | 0.023 | 0.049 | −2.59 |

The first three add up to a volume coefficient of 23.3×10⁻⁶/K, and the shears are engineering strains. The tensor's principal values are −2.3, 1.7, 23.9×10⁻⁶/K. Zero-point motion alone swells the static cell by 0.75% in volume. The heat capacity at constant pressure adds T·V·α·C·α, which is 0.0107 k per atom at 300 K.

| T (K) | γ = αBV/Cv | α along a (10⁻⁶/K) | along b | along c | α volume | Volume over the static one (%) | Cp (J/(K mol of atoms)) |
| --- | --- | --- | --- | --- | --- | --- | --- |
| 30 | 0.178 | −1.76 | −0.91 | 3.23 | 0.52 | 0.751 | 1.058 |
| 40 | 0.240 | −2.43 | −1.14 | 5.05 | 1.30 | 0.752 | 1.942 |
| 50 | 0.301 | −2.82 | −1.18 | 6.78 | 2.44 | 0.754 | 2.917 |
| 75 | 0.389 | −2.89 | −0.90 | 10.45 | 5.92 | 0.764 | 5.468 |
| 100 | 0.427 | −2.32 | −0.40 | 13.19 | 9.39 | 0.784 | 7.901 |
| 125 | 0.445 | −1.57 | 0.14 | 15.21 | 12.44 | 0.811 | 10.033 |
| 150 | 0.455 | −0.83 | 0.65 | 16.71 | 14.99 | 0.845 | 11.838 |
| 200 | 0.462 | 0.38 | 1.53 | 18.70 | 18.83 | 0.930 | 14.660 |
| 250 | 0.461 | 1.27 | 2.21 | 19.88 | 21.45 | 1.032 | 16.746 |
| 300 | 0.458 | 1.91 | 2.73 | 20.64 | 23.30 | 1.144 | 18.334 |
| 350 | 0.454 | 2.38 | 3.13 | 21.14 | 24.63 | 1.264 | 19.562 |
| 400 | 0.450 | 2.72 | 3.43 | 21.49 | 25.61 | 1.389 | 20.521 |
| 450 | 0.447 | 2.98 | 3.66 | 21.75 | 26.35 | 1.519 | 21.279 |
| 500 | 0.445 | 3.18 | 3.84 | 21.94 | 26.92 | 1.653 | 21.884 |
| 600 | 0.441 | 3.46 | 4.10 | 22.20 | 27.72 | 1.926 | 22.773 |
| 700 | 0.438 | 3.64 | 4.27 | 22.37 | 28.23 | 2.206 | 23.381 |
| 800 | 0.436 | 3.77 | 4.38 | 22.48 | 28.58 | 2.490 | 23.816 |
| 900 | 0.435 | 3.85 | 4.47 | 22.55 | 28.83 | 2.777 | 24.140 |
| 1000 | 0.434 | 3.92 | 4.53 | 22.61 | 29.01 | 3.067 | 24.392 |

Under 30 K the mesh is too coarse for the few modes that count.

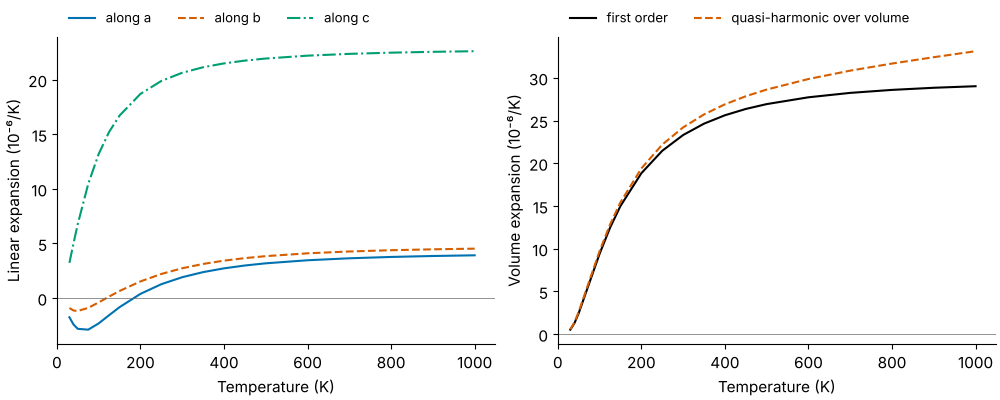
The coefficients of thermal expansion of S40, along the conventional cell's axes to first order (left) and of its volume (right). The quasi-harmonic curve ends where its least free energy leaves the volumes in the fit, or at 1,000 K.

#### The quasi-harmonic approximation over volume

At each of these volumes the cell's shape and the atoms were relaxed in the static potential, and the phonons were calculated again. Energies are in meV per atom, the static one being measured from the static minimum.

| Change (%) | Volume (Å³/atom) | Static energy | Static pressure (GPa) | Lowest mode (THz) | Mean (THz) | Phonons' free energy at 0 K | 300 K | 600 K | 900 K | In the fit |
| --- | --- | --- | --- | --- | --- | --- | --- | --- | --- | --- |
| −3.5 | 13.746 | 2.43 | 1.606 | 0.20i | 12.118 | 75.18 | 47.93 | −35.39 | −154.58 | yes |
| −2.0 | 13.959 | 0.77 | 0.883 | 0.21i | 12.047 | 74.73 | 47.28 | −36.47 | −156.13 | yes |
| −1.0 | 14.102 | 0.19 | 0.430 | 0.21i | 12.000 | 74.44 | 46.87 | −37.15 | −157.11 | yes |
| 0.0 | 14.244 | 0.00 | 0.000 | 0.24i | 11.955 | 74.16 | 46.44 | −37.87 | −158.14 | yes |
| 1.0 | 14.387 | 0.18 | −0.407 | 0.29i | 11.910 | 73.89 | 46.02 | −38.58 | −159.16 | yes |
| 2.0 | 14.529 | 0.72 | −0.796 | 0.35i | 11.867 | 73.61 | 45.60 | −39.30 | −160.19 | yes |
| 3.5 | 14.743 | 2.15 | −1.347 | 0.40i | 11.802 | 73.21 | 44.96 | −40.38 | −161.76 | yes |
| 5.0 | 14.956 | 4.29 | −1.859 | 0.46i | 11.740 | 72.83 | 44.34 | −41.44 | −163.30 | yes |
| 7.0 | 15.241 | 8.16 | −2.470 | 0.53i | 11.666 | 72.37 | 43.53 | −42.84 | −165.33 | yes |
| 9.5 | 15.597 | 14.31 | −3.041 | 0.52i | 11.621 | 72.09 | 43.02 | −43.74 | −166.64 | no |

Modes that are imaginary or under 0.1 THz are left out of the sums, and take their entropy with them. So the fit uses the longest run of volumes round the static one in which a real lowest mode keeps a third of its frequency, the share that is left out changes by under 0.05%, the cell relaxed, and the results lie on smooth curves.

The static energy is fitted by a third-order Birch–Murnaghan curve, which gives the calculated pressures within 0.02 GPa, and the phonons' free energy by a parabola, which misses it at 300 K by at most 0.012 meV per atom. Their sum F is least at the equilibrium volume. There B = V·∂²F/∂V², α = (∂s/∂V)/B with s the entropy, and Cp = Cv + T·V·B·α².

| T (K) | Volume (Å³/atom) | B (GPa) | α volume (10⁻⁶/K) | The same to first order | Cp (J/(K mol of atoms)) |
| --- | --- | --- | --- | --- | --- |
| 0 | 14.3517 | 41.5 | 0.0 | 0.0 | 0.000 |
| 50 | 14.3521 | 41.4 | 2.6 | 2.4 | 2.932 |
| 75 | 14.3540 | 41.3 | 6.2 | 5.9 | 5.493 |
| 100 | 14.3566 | 41.2 | 9.7 | 9.4 | 7.930 |
| 125 | 14.3607 | 41.1 | 12.8 | 12.4 | 10.063 |
| 150 | 14.3659 | 41.0 | 15.4 | 15.0 | 11.867 |
| 200 | 14.3783 | 40.8 | 19.4 | 18.8 | 14.683 |
| 250 | 14.3936 | 40.5 | 22.2 | 21.5 | 16.763 |
| 300 | 14.4100 | 40.3 | 24.2 | 23.3 | 18.345 |
| 350 | 14.4280 | 40.0 | 25.7 | 24.6 | 19.567 |
| 400 | 14.4471 | 39.8 | 26.9 | 25.6 | 20.521 |
| 450 | 14.4669 | 39.5 | 27.8 | 26.4 | 21.273 |
| 500 | 14.4874 | 39.2 | 28.6 | 26.9 | 21.874 |
| 600 | 14.5297 | 38.7 | 29.9 | 27.7 | 22.754 |
| 700 | 14.5742 | 38.2 | 30.8 | 28.2 | 23.356 |
| 800 | 14.6198 | 37.7 | 31.7 | 28.6 | 23.787 |
| 900 | 14.6665 | 37.1 | 32.4 | 28.8 | 24.110 |
| 1000 | 14.7148 | 36.6 | 33.1 | 29.0 | 24.361 |

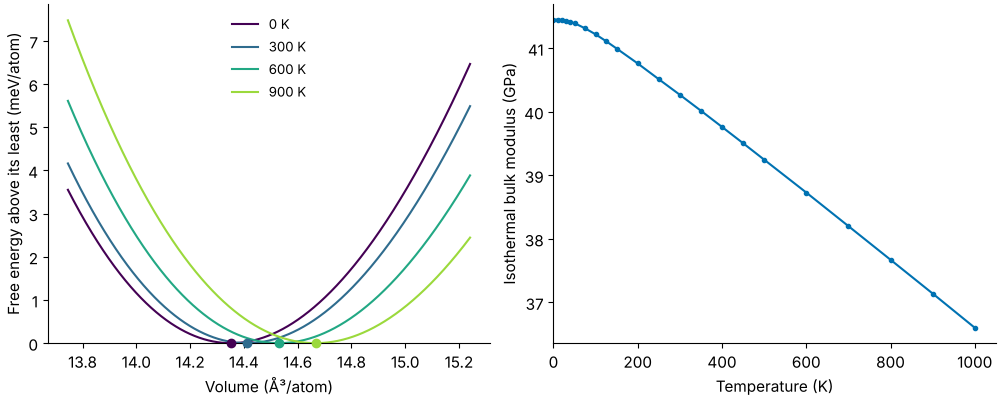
The fitted quasi-harmonic free energy of S40 against volume, each curve measured from its own lowest value, with a dot on each minimum that lies inside the range (left). The bulk modulus is the curvature at the minimum (right).

#### Error bars

The first-order calculation was repeated with a supercell of 1408 atoms, a mesh of 8×6×2 and strains of ±1.0%. Its lowest mode is 0.60i THz. At 300 K the two runs give the following.

| Run | α along a (10⁻⁶/K) | along b | along c | α volume | γ = αBV/Cv | Static B (GPa) | Cp (J/(K mol of atoms)) | Entropy (J/(K mol of atoms)) |
| --- | --- | --- | --- | --- | --- | --- | --- | --- |
| Main | 1.91 | 2.73 | 20.64 | 23.30 | 0.46 | 41.80 | 18.33 | 19.39 |
| Repeated | 1.91 | 2.67 | 20.91 | 23.40 | 0.46 | 41.81 | 18.34 | 19.40 |

The fit over volume was repeated without an outer volume.

| Fit | B (GPa) | α volume (10⁻⁶/K) |
| --- | --- | --- |
| All volumes | 40.27 | 24.19 |
| Without the smallest | 40.27 | 24.18 |
| Without the largest | 40.10 | 24.33 |

| Value | Source | Arithmetic | Change |
| --- | --- | --- | --- |
| Volume expansion, first order (10⁻⁶/K) | supercell, mesh and strain | 23.40 − 23.30 | 0.10 |
| Volume expansion, first order (10⁻⁶/K) | the two theories | 24.19 − 23.30 | 0.89 |
| Volume expansion, quasi-harmonic over volume (10⁻⁶/K) | the two theories | 23.30 − 24.19 | −0.89 |
| Volume expansion, quasi-harmonic over volume (10⁻⁶/K) | the fit's range | 24.33 − 24.19 | 0.14 |
| Grüneisen parameter, αBV/Cv | supercell, mesh and strain | 0.46 − 0.46 | 0.00 |
| Grüneisen parameter, αBV/Cv | the two theories | 0.89 × 0.0197, which is BV/Cv in 10⁶ K | 0.02 |
| Cp (J/(K mol of atoms)) | supercell, mesh and strain | 18.34 − 18.33 | 0.01 |
| Cp (J/(K mol of atoms)) | the expansion's bar | 2 × 0.90/27.89 × 0.09, which is Cp − Cv; 27.89 is the sum of the principal expansions without their signs | 0.01 |
| Vibrational entropy (J/(K mol of atoms)) | supercell, mesh and strain | 19.40 − 19.39 | 0.01 |
| Static bulk modulus (GPa) | supercell, mesh and strain | 41.81 − 41.80 | 0.01 |
| Bulk modulus, quasi-harmonic over volume (GPa) | the fit's range | 40.10 − 40.27 | −0.17 |

A value's bar is the root of the sum of the squares of its changes, and at least one in the last place that is printed.

### The polymorph's values

| At 300 K | Value | Error bar | The bar covers |
| --- | --- | --- | --- |
| Volume expansion, first order (10⁻⁶/K) | 23.3 | ±0.9 | supercell, mesh and strain; the two theories |
| Volume expansion, quasi-harmonic over volume (10⁻⁶/K) | 24.2 | ±0.9 | the two theories; the fit's range |
| Grüneisen parameter, αBV/Cv | 0.46 | ±0.02 | supercell, mesh and strain; the two theories |
| Cp (J/(K mol of atoms)) | 18.33 | ±0.01 | supercell, mesh and strain; the expansion's bar |
| Vibrational entropy (J/(K mol of atoms)) | 19.39 | ±0.01 | supercell, mesh and strain |
| Static bulk modulus (GPa) | 41.8 | ±0.1 | supercell, mesh and strain |
| Bulk modulus, quasi-harmonic over volume (GPa) | 40.3 | ±0.2 | the fit's range |
| Cp (J/(g K)) | 0.696 | ±0.001 | supercell, mesh and strain; the expansion's bar |
| Debye temperature of the hot limit, from the mean square frequency (K) | 901 | not calculated | nothing |

The linear expansion of S40 at 300 K, to first order and in 10⁻⁶/K, is:

| Run | Along a | Along b | Along c | Least principal value | Middle | Greatest |
| --- | --- | --- | --- | --- | --- | --- |
| Main | 1.9 | 2.7 | 20.6 | −2.3 | 1.7 | 23.9 |
| Repeated with other settings | 1.9 | 2.7 | 20.9 | −2.6 | 1.6 | 24.4 |

As a test, six supercells were drawn from the harmonic phonons' own distribution of displacements, with zero-point motion. This is the rms force that the harmonic constants miss in them, as a share of the whole, at the first of 100, 300 and 600 K where it passes 40%. The test's supercell is smaller than the phonons', and has harmonic constants of its own. A large share need not shift an element's mean frequency much.

| T (K) | All atoms of S40 | O | Ca | Ti | V |
| --- | --- | --- | --- | --- | --- |
| 600 | 38% | 38% | 48% | 52% | 32% |

No bar covers anharmonicity beyond the quasi-harmonic level or the functional's error. With the force constants interpolated between the supercell's own wave vectors, S40 has imaginary modes down to 0.48i THz, which are left out of any sum that meets them. At q = (−3/22, 1/22, −4/11) in the conventional cell's reciprocal axes, interpolation gives 0.48i THz, and a supercell that holds that wave vector gives 0.99 THz. So that mode is an artefact of the interpolation. False softness tends to overstate the atoms' thermal motion, and makes other values that hang on the lowest modes less sure. For Ti in S40 52% of the rms force isn't harmonic at 600 K, so that element's motion is rough from there. No separate long-range electric term is added to the phonons, so the splitting of longitudinal from transverse optical modes is missing at Γ and rough near it. Values above room temperature assume that the phase survives.

## Thermal conductivity of the lattice of polymorph S40

The phonons here are calculated in the learned interatomic potential that was used for the structure search.

Phonons carry heat in two ways. Each mode travels as a particle until it is scattered, which gives κ = Σ c·v·v·τ/V from its heat capacity c, group velocity v and lifetime τ. Where branches lie closer together than their widths, heat also passes between them like a wave. That second part, the coherence, comes from the terms of the Green–Kubo formula that join two different branches at one wave vector, each weighted by a Lorentzian of their difference in frequency with the sum of their widths. It is negligible in simple crystals, but its share grows with temperature, and it can dominate in large or soft cells. Both need the modes' widths, and so the cubic part of the energy.

### Polymorph S40

The structure (44 atoms in the primitive cell) is at rest in the potential, and its harmonic constants come from a supercell of 2288 atoms.

#### How anharmonic it is

Six supercells were drawn at each temperature from the harmonic phonons' own distribution of displacements, with zero-point motion and without modes under 0.3 THz. The measure is the rms of the force that the harmonic constants miss, over the rms of the whole force. The test's supercell is smaller than the phonons', and has harmonic constants of its own. Perturbation theory is taken here to be rough where that passes 0.4.

| T (K) | All atoms | O | Ca | Ti | V |
| --- | --- | --- | --- | --- | --- |
| 100 | 0.184 | 0.171 | 0.233 | 0.272 | 0.183 |
| 300 | 0.247 | 0.245 | 0.375 | 0.329 | 0.227 |
| 600 | 0.377 | 0.379 | 0.484 | 0.524 | 0.321 |

#### Third-order force constants

Each atom of the primitive cell was moved by ±0.03 Å along each axis, together with each atom within 5.18 Å of it, in a supercell of 220 atoms. That took 65,304 supercells. From the force F on a third atom, Φ = −[F(+,+) − F(+,−) − F(−,+) + F(−,−)]/(4h²), where h is the step. The constants were kept for the 35,156 ordered sets of three atoms, the first in the primitive cell, that all lie within that range of one another. They should not depend on the order of the three, and averaging over the orders changed them by 0.23%. They should also sum to zero over any one atom, since moving the whole crystal costs nothing. The cut-off breaks that rule slightly, and restoring it changed them by 1.76%.

#### Widths

A mode decays into two others, or merges with one, at a rate given by the golden rule, and its width is that rate over 2π. The sum runs over a mesh of 120 wave vectors, of which 61 are distinct, with tetrahedra for the conservation of energy. Natural isotopes add a width that doesn't depend on temperature. Widths here are full widths in THz, and a lifetime is τ = 1/(2π × width). These are the optical modes at Γ. The rule fails for a mode that is wider than its frequency, and overstates the isotopes' width in a flat branch. No separate long-range electric term is added to the phonons, so the splitting of longitudinal from transverse optical modes is missing at Γ and rough near it.

| Mode | THz | Width at 100 K | 300 K | 600 K | From isotopes | Lifetime at 300 K (ps) |
| --- | --- | --- | --- | --- | --- | --- |
| 4 | 1.25 | 0.0122 | 0.0461 | 0.0951 | 0.0000 | 3.45 |
| 5 | 1.50 | 0.0170 | 0.0667 | 0.1385 | 0.0000 | 2.39 |
| 6 | 2.06 | 0.0112 | 0.0479 | 0.1005 | 0.0000 | 3.32 |
| 7 | 2.15 | 0.0147 | 0.0613 | 0.1283 | 0.0000 | 2.59 |
| 8 | 2.40 | 0.0135 | 0.0596 | 0.1256 | 0.0000 | 2.67 |
| 9 | 2.44 | 0.0183 | 0.0798 | 0.1685 | 0.0001 | 1.99 |
| 10 | 2.48 | 0.0514 | 0.2574 | 0.5601 | 0.0001 | 0.618 |
| 11 | 2.57 | 0.0339 | 0.1452 | 0.3060 | 0.0001 | 1.10 |
| 12 | 2.69 | 0.0540 | 0.2209 | 0.4621 | 0.0001 | 0.720 |
| 13 | 2.95 | 0.0378 | 0.1638 | 0.3448 | 0.0001 | 0.971 |
| 14 | 3.03 | 0.0443 | 0.1761 | 0.3691 | 0.0002 | 0.903 |
| 15 | 3.19 | 0.0434 | 0.2017 | 0.4325 | 0.0001 | 0.789 |
| 16 | 3.26 | 0.0278 | 0.1242 | 0.2659 | 0.0002 | 1.28 |
| 17 | 3.38 | 0.0295 | 0.1401 | 0.3017 | 0.0001 | 1.13 |
| 18 | 3.43 | 0.0497 | 0.2521 | 0.5561 | 0.0004 | 0.630 |
| 19 | 3.50 | 0.0374 | 0.1603 | 0.3379 | 0.0001 | 0.992 |
| 20 | 3.57 | 0.0527 | 0.2150 | 0.4516 | 0.0001 | 0.740 |
| 21 | 3.80 | 0.0510 | 0.2577 | 0.5644 | 0.0007 | 0.616 |
| 22 | 3.99 | 0.0495 | 0.2177 | 0.4636 | 0.0002 | 0.730 |
| 23 | 4.15 | 0.0723 | 0.2959 | 0.6261 | 0.0003 | 0.537 |
| 24 | 4.22 | 0.0483 | 0.2072 | 0.4391 | 0.0003 | 0.767 |
| 25 | 4.34 | 0.0697 | 0.2706 | 0.5669 | 0.0002 | 0.588 |
| 26 | 4.44 | 0.0645 | 0.2589 | 0.5440 | 0.0001 | 0.614 |
| 27 | 4.69 | 0.0852 | 0.3462 | 0.7298 | 0.0003 | 0.459 |
| 28 | 4.78 | 0.0689 | 0.2672 | 0.5573 | 0.0003 | 0.595 |
| 29 | 4.92 | 0.0763 | 0.3090 | 0.6512 | 0.0005 | 0.514 |
| 30 | 4.98 | 0.0976 | 0.3957 | 0.8365 | 0.0007 | 0.402 |
| 31 | 5.13 | 0.0874 | 0.3443 | 0.7223 | 0.0003 | 0.462 |
| 32 | 5.20 | 0.0887 | 0.3405 | 0.7131 | 0.0007 | 0.466 |
| 33 | 5.43 | 0.1042 | 0.4038 | 0.8540 | 0.0010 | 0.393 |
| 34 | 5.59 | 0.1058 | 0.4258 | 0.9062 | 0.0010 | 0.373 |
| 35 | 5.67 | 0.1282 | 0.4651 | 0.9701 | 0.0007 | 0.342 |
| 36 | 5.76 | 0.1171 | 0.3957 | 0.8156 | 0.0005 | 0.402 |
| 37 | 5.90 | 0.1242 | 0.4483 | 0.9368 | 0.0006 | 0.355 |
| 38 | 6.04 | 0.0975 | 0.3537 | 0.7363 | 0.0011 | 0.449 |
| 39 | 6.14 | 0.1093 | 0.3865 | 0.8055 | 0.0007 | 0.411 |
| 40 | 6.26 | 0.1218 | 0.4415 | 0.9215 | 0.0008 | 0.360 |
| 41 | 6.31 | 0.1243 | 0.4616 | 0.9670 | 0.0018 | 0.343 |
| 42 | 6.45 | 0.0946 | 0.3266 | 0.6761 | 0.0009 | 0.486 |
| 43 | 6.64 | 0.1067 | 0.3865 | 0.8047 | 0.0012 | 0.410 |
| 44 | 6.81 | 0.1061 | 0.3814 | 0.7946 | 0.0014 | 0.416 |
| 45 | 6.89 | 0.1517 | 0.4969 | 1.0188 | 0.0012 | 0.320 |
| 46 | 7.04 | 0.0890 | 0.3172 | 0.6580 | 0.0003 | 0.501 |
| 47 | 7.14 | 0.1514 | 0.4741 | 0.9662 | 0.0012 | 0.335 |
| 48 | 7.25 | 0.1001 | 0.3591 | 0.7473 | 0.0007 | 0.442 |
| 49 | 7.35 | 0.1377 | 0.4324 | 0.8825 | 0.0008 | 0.367 |
| 50 | 7.43 | 0.1161 | 0.3832 | 0.7881 | 0.0012 | 0.414 |
| 51 | 7.56 | 0.1009 | 0.3324 | 0.6842 | 0.0008 | 0.478 |
| 52 | 7.81 | 0.0836 | 0.2753 | 0.5664 | 0.0008 | 0.576 |
| 53 | 7.86 | 0.1307 | 0.4434 | 0.9180 | 0.0006 | 0.358 |
| 54 | 8.00 | 0.0957 | 0.3120 | 0.6417 | 0.0007 | 0.509 |
| 55 | 8.08 | 0.0829 | 0.2766 | 0.5713 | 0.0006 | 0.574 |
| 56 | 8.17 | 0.0865 | 0.2799 | 0.5770 | 0.0009 | 0.567 |
| 57 | 8.36 | 0.1047 | 0.3226 | 0.6591 | 0.0010 | 0.492 |
| 58 | 8.47 | 0.1096 | 0.3331 | 0.6802 | 0.0012 | 0.476 |
| 59 | 8.58 | 0.1299 | 0.4003 | 0.8176 | 0.0012 | 0.396 |
| 60 | 8.87 | 0.1269 | 0.3894 | 0.7972 | 0.0019 | 0.407 |
| 61 | 9.18 | 0.1217 | 0.3539 | 0.7191 | 0.0014 | 0.448 |
| 62 | 9.35 | 0.1664 | 0.4592 | 0.9210 | 0.0005 | 0.346 |
| 63 | 9.39 | 0.1435 | 0.4021 | 0.8097 | 0.0009 | 0.395 |
| 64 | 9.49 | 0.0805 | 0.2356 | 0.4786 | 0.0014 | 0.671 |
| 65 | 9.61 | 0.0883 | 0.2559 | 0.5198 | 0.0007 | 0.620 |
| 66 | 9.87 | 0.1453 | 0.4050 | 0.8193 | 0.0007 | 0.392 |
| 67 | 9.92 | 0.1268 | 0.3702 | 0.7534 | 0.0010 | 0.429 |
| 68 | 10.00 | 0.1317 | 0.3889 | 0.7906 | 0.0010 | 0.408 |
| 69 | 10.05 | 0.1465 | 0.4206 | 0.8556 | 0.0014 | 0.377 |
| 70 | 10.17 | 0.1175 | 0.3516 | 0.7170 | 0.0010 | 0.451 |
| 71 | 10.37 | 0.1657 | 0.4665 | 0.9499 | 0.0014 | 0.340 |
| 72 | 10.46 | 0.1247 | 0.3261 | 0.6575 | 0.0018 | 0.485 |
| 73 | 10.50 | 0.1105 | 0.2936 | 0.5928 | 0.0015 | 0.539 |
| 74 | 10.55 | 0.1758 | 0.4668 | 0.9423 | 0.0016 | 0.340 |
| 75 | 10.68 | 0.1379 | 0.3564 | 0.7150 | 0.0016 | 0.445 |
| 76 | 10.76 | 0.1591 | 0.4505 | 0.9113 | 0.0009 | 0.353 |
| 77 | 10.80 | 0.1123 | 0.3018 | 0.6070 | 0.0005 | 0.527 |
| 78 | 10.93 | 0.1367 | 0.3499 | 0.7022 | 0.0012 | 0.453 |
| 79 | 10.95 | 0.1363 | 0.3753 | 0.7623 | 0.0009 | 0.423 |
| 80 | 11.00 | 0.1410 | 0.3605 | 0.7251 | 0.0009 | 0.440 |
| 81 | 11.11 | 0.1163 | 0.3190 | 0.6473 | 0.0010 | 0.497 |
| 82 | 11.28 | 0.1368 | 0.3677 | 0.7400 | 0.0011 | 0.432 |
| 83 | 11.33 | 0.1184 | 0.3117 | 0.6305 | 0.0012 | 0.509 |
| 84 | 11.54 | 0.2141 | 0.5369 | 1.0876 | 0.0012 | 0.296 |
| 85 | 11.81 | 0.1683 | 0.4203 | 0.8530 | 0.0021 | 0.377 |
| 86 | 11.91 | 0.1837 | 0.4759 | 0.9797 | 0.0021 | 0.333 |
| 87 | 12.11 | 0.1866 | 0.4515 | 0.8987 | 0.0022 | 0.351 |
| 88 | 12.22 | 0.2004 | 0.4762 | 0.9403 | 0.0031 | 0.332 |
| 89 | 12.47 | 0.2049 | 0.4797 | 0.9539 | 0.0016 | 0.331 |
| 90 | 12.50 | 0.2281 | 0.5216 | 1.0312 | 0.0021 | 0.304 |
| 91 | 12.77 | 0.1966 | 0.4297 | 0.8370 | 0.0020 | 0.369 |
| 92 | 12.82 | 0.2237 | 0.4997 | 0.9771 | 0.0036 | 0.316 |
| 93 | 12.89 | 0.1683 | 0.3649 | 0.7113 | 0.0043 | 0.431 |
| 94 | 12.98 | 0.2616 | 0.6153 | 1.2157 | 0.0020 | 0.258 |
| 95 | 13.56 | 0.7423 | 1.9448 | 3.9053 | 0.0110 | 0.0814 |
| 96 | 13.57 | 0.3096 | 0.7024 | 1.3768 | 0.0029 | 0.226 |
| 97 | 13.94 | 0.4707 | 1.1147 | 2.2081 | 0.0064 | 0.142 |
| 98 | 14.54 | 0.3054 | 0.6812 | 1.3378 | 0.0018 | 0.233 |
| 99 | 16.55 | 0.2430 | 0.5254 | 1.0537 | 0.0021 | 0.302 |
| 100 | 16.73 | 0.2199 | 0.4649 | 0.9220 | 0.0024 | 0.341 |
| 101 | 16.89 | 0.2339 | 0.5042 | 1.0099 | 0.0029 | 0.314 |
| 102 | 17.66 | 0.1942 | 0.4319 | 0.8720 | 0.0332 | 0.342 |
| 103 | 18.22 | 0.7275 | 1.5802 | 3.1365 | 0.0093 | 0.100 |
| 104 | 18.95 | 0.5719 | 1.2675 | 2.4922 | 0.0000 | 0.126 |
| 105 | 20.64 | 0.1899 | 0.4035 | 0.7918 | 0.0005 | 0.394 |
| 106 | 20.71 | 0.1890 | 0.4236 | 0.8418 | 0.0031 | 0.373 |
| 107 | 21.12 | 0.2314 | 0.5569 | 1.1232 | 0.0019 | 0.285 |
| 108 | 21.26 | 0.1992 | 0.4538 | 0.9057 | 0.0019 | 0.349 |
| 109 | 21.60 | 0.2293 | 0.4983 | 0.9742 | 0.0000 | 0.319 |
| 110 | 21.78 | 0.3138 | 0.7043 | 1.3758 | 0.0003 | 0.226 |
| 111 | 21.91 | 0.2193 | 0.5020 | 0.9973 | 0.0020 | 0.316 |
| 112 | 22.17 | 0.2274 | 0.5411 | 1.0801 | 0.0024 | 0.293 |
| 113 | 22.32 | 0.2506 | 0.5126 | 0.9919 | 0.0024 | 0.309 |
| 114 | 22.45 | 0.3291 | 0.6816 | 1.3142 | 0.0011 | 0.233 |
| 115 | 22.70 | 0.3298 | 0.6823 | 1.3067 | 0.0028 | 0.232 |
| 116 | 23.05 | 0.2621 | 0.5927 | 1.1763 | 0.0043 | 0.267 |
| 117 | 24.60 | 0.2866 | 0.5827 | 1.1056 | 0.0027 | 0.272 |
| 118 | 24.86 | 0.1989 | 0.4885 | 0.9689 | 0.0020 | 0.324 |
| 119 | 25.88 | 0.3385 | 0.5662 | 1.0062 | 0.0015 | 0.280 |
| 120 | 27.21 | 0.3486 | 0.5368 | 0.9263 | 0.0007 | 0.296 |
| 121 | 27.56 | 0.5076 | 0.7509 | 1.2756 | 0.0003 | 0.212 |
| 122 | 27.93 | 0.3918 | 0.6175 | 1.0678 | 0.0110 | 0.253 |
| 123 | 28.16 | 0.3623 | 0.5351 | 0.9058 | 0.0059 | 0.294 |
| 124 | 28.67 | 0.2466 | 0.3971 | 0.6893 | 0.0033 | 0.398 |
| 125 | 28.97 | 0.0806 | 0.1224 | 0.2088 | 0.0532 | 0.906 |
| 126 | 29.22 | 0.0813 | 0.1296 | 0.2239 | 0.1012 | 0.690 |
| 127 | 29.35 | 0.0839 | 0.1276 | 0.2171 | 0.0081 | 1.17 |
| 128 | 29.41 | 0.2102 | 0.3196 | 0.5428 | 0.0060 | 0.489 |
| 129 | 29.63 | 0.2003 | 0.3143 | 0.5388 | 0.0035 | 0.501 |
| 130 | 30.23 | 0.0504 | 0.0798 | 0.1371 | 0.0032 | 1.92 |
| 131 | 30.96 | 0.3538 | 0.4680 | 0.7532 | 0.0131 | 0.331 |
| 132 | 31.57 | 0.5305 | 0.6681 | 1.0511 | 0.0008 | 0.238 |

Over the whole mesh at 300 K, with the branches numbered by frequency and the means weighted by heat capacity:

| Branch | Mean THz | Heat capacity (kJ/(m³ K)) | Mean speed (km/s) | Mean width (THz) | Particle conductivity (mW/(m K)) |
| --- | --- | --- | --- | --- | --- |
| 1 | 1.36 | 21.8 | 2.216 | 0.0798 | 606.3 |
| 2 | 1.64 | 21.7 | 1.759 | 0.0652 | 152.3 |
| 3 | 1.90 | 21.7 | 1.740 | 0.0902 | 101.3 |
| 4 | 2.04 | 21.8 | 1.573 | 0.0887 | 85.7 |
| 5 | 2.25 | 21.8 | 1.367 | 0.1088 | 85.4 |
| 6 | 2.40 | 21.8 | 1.174 | 0.1181 | 34.8 |
| 7 | 2.56 | 21.7 | 0.994 | 0.1283 | 14.5 |
| 8 | 2.68 | 21.7 | 0.938 | 0.1231 | 11.7 |
| 9 | 2.78 | 21.7 | 0.909 | 0.1254 | 11.9 |
| 10 | 2.89 | 21.6 | 0.935 | 0.1340 | 13.3 |
| 11 | 3.00 | 21.6 | 0.724 | 0.1385 | 7.2 |
| 12 | 3.09 | 21.6 | 0.742 | 0.1382 | 6.4 |
| 13 | 3.21 | 21.5 | 0.752 | 0.1422 | 6.2 |
| 14 | 3.32 | 21.5 | 0.650 | 0.1378 | 4.8 |
| 15 | 3.43 | 21.5 | 0.631 | 0.1497 | 4.0 |
| 16 | 3.53 | 21.5 | 0.702 | 0.1533 | 4.8 |
| 17 | 3.64 | 21.4 | 0.654 | 0.1623 | 3.7 |
| 18 | 3.74 | 21.4 | 0.784 | 0.1700 | 6.1 |
| 19 | 3.86 | 21.3 | 0.766 | 0.1727 | 5.6 |
| 20 | 3.99 | 21.3 | 0.724 | 0.1909 | 4.3 |
| 21 | 4.12 | 21.2 | 0.765 | 0.1976 | 4.4 |
| 22 | 4.24 | 21.2 | 0.593 | 0.2080 | 2.7 |
| 23 | 4.37 | 21.2 | 0.736 | 0.2232 | 3.3 |
| 24 | 4.53 | 21.1 | 0.648 | 0.2574 | 2.2 |
| 25 | 4.66 | 21.0 | 0.734 | 0.2623 | 2.8 |
| 26 | 4.81 | 21.0 | 0.684 | 0.2874 | 2.2 |
| 27 | 4.93 | 20.9 | 0.626 | 0.3160 | 1.8 |
| 28 | 5.04 | 20.9 | 0.605 | 0.3071 | 1.6 |
| 29 | 5.14 | 20.8 | 0.579 | 0.3166 | 1.4 |
| 30 | 5.25 | 20.8 | 0.567 | 0.3220 | 1.4 |
| 31 | 5.38 | 20.7 | 0.734 | 0.2951 | 2.7 |
| 32 | 5.51 | 20.7 | 0.630 | 0.3047 | 1.7 |
| 33 | 5.64 | 20.6 | 0.630 | 0.3132 | 1.8 |
| 34 | 5.79 | 20.5 | 0.624 | 0.3099 | 1.7 |
| 35 | 5.92 | 20.5 | 0.589 | 0.3016 | 1.5 |
| 36 | 6.04 | 20.4 | 0.546 | 0.3122 | 1.2 |
| 37 | 6.16 | 20.3 | 0.483 | 0.3002 | 1.0 |
| 38 | 6.27 | 20.3 | 0.463 | 0.2995 | 1.0 |
| 39 | 6.37 | 20.2 | 0.505 | 0.3318 | 1.1 |
| 40 | 6.49 | 20.2 | 0.507 | 0.3264 | 1.0 |
| 41 | 6.60 | 20.1 | 0.451 | 0.3299 | 0.8 |
| 42 | 6.70 | 20.0 | 0.404 | 0.3414 | 0.6 |
| 43 | 6.82 | 20.0 | 0.466 | 0.3530 | 0.8 |
| 44 | 6.94 | 19.9 | 0.499 | 0.3500 | 0.9 |
| 45 | 7.07 | 19.8 | 0.526 | 0.3457 | 1.1 |
| 46 | 7.19 | 19.8 | 0.538 | 0.3447 | 1.1 |
| 47 | 7.29 | 19.7 | 0.624 | 0.3508 | 1.4 |
| 48 | 7.41 | 19.6 | 0.595 | 0.3535 | 1.3 |
| 49 | 7.51 | 19.6 | 0.510 | 0.3608 | 1.0 |
| 50 | 7.60 | 19.5 | 0.498 | 0.3614 | 0.9 |
| 51 | 7.69 | 19.4 | 0.644 | 0.3543 | 1.5 |
| 52 | 7.81 | 19.4 | 0.621 | 0.3467 | 1.4 |
| 53 | 7.91 | 19.3 | 0.678 | 0.3355 | 1.9 |
| 54 | 8.04 | 19.2 | 0.634 | 0.3395 | 1.6 |
| 55 | 8.14 | 19.2 | 0.604 | 0.3472 | 1.3 |
| 56 | 8.25 | 19.1 | 0.665 | 0.3515 | 2.1 |
| 57 | 8.37 | 19.0 | 0.743 | 0.3630 | 2.2 |
| 58 | 8.49 | 18.9 | 0.633 | 0.3769 | 1.5 |
| 59 | 8.63 | 18.8 | 0.738 | 0.3992 | 1.7 |
| 60 | 8.81 | 18.7 | 0.786 | 0.4030 | 2.2 |
| 61 | 8.94 | 18.6 | 0.772 | 0.3948 | 2.2 |
| 62 | 9.07 | 18.5 | 0.750 | 0.4257 | 2.0 |
| 63 | 9.24 | 18.4 | 0.754 | 0.3660 | 2.1 |
| 64 | 9.35 | 18.3 | 0.726 | 0.3709 | 1.9 |
| 65 | 9.50 | 18.2 | 0.624 | 0.3660 | 1.6 |
| 66 | 9.62 | 18.1 | 0.660 | 0.3736 | 1.7 |
| 67 | 9.77 | 18.0 | 0.589 | 0.3634 | 1.2 |
| 68 | 9.88 | 18.0 | 0.593 | 0.3780 | 1.1 |
| 69 | 9.99 | 17.9 | 0.599 | 0.3715 | 1.2 |
| 70 | 10.08 | 17.8 | 0.574 | 0.3651 | 1.2 |
| 71 | 10.18 | 17.7 | 0.579 | 0.3676 | 1.1 |
| 72 | 10.27 | 17.7 | 0.487 | 0.4008 | 0.8 |
| 73 | 10.37 | 17.6 | 0.414 | 0.4146 | 0.5 |
| 74 | 10.45 | 17.5 | 0.533 | 0.4042 | 1.0 |
| 75 | 10.54 | 17.5 | 0.579 | 0.4013 | 1.1 |
| 76 | 10.64 | 17.4 | 0.610 | 0.4390 | 1.1 |
| 77 | 10.79 | 17.3 | 0.479 | 0.3979 | 0.7 |
| 78 | 10.94 | 17.2 | 0.652 | 0.4342 | 1.1 |
| 79 | 11.05 | 17.1 | 0.575 | 0.4161 | 1.0 |
| 80 | 11.17 | 17.0 | 0.628 | 0.4299 | 1.0 |
| 81 | 11.25 | 16.9 | 0.584 | 0.4277 | 0.9 |
| 82 | 11.41 | 16.8 | 0.538 | 0.4557 | 0.8 |
| 83 | 11.53 | 16.7 | 0.573 | 0.4814 | 0.8 |
| 84 | 11.66 | 16.6 | 0.541 | 0.5090 | 0.6 |
| 85 | 11.80 | 16.5 | 0.584 | 0.5209 | 0.7 |
| 86 | 11.91 | 16.4 | 0.521 | 0.5497 | 0.5 |
| 87 | 12.03 | 16.3 | 0.421 | 0.5332 | 0.4 |
| 88 | 12.13 | 16.2 | 0.517 | 0.5476 | 0.6 |
| 89 | 12.24 | 16.2 | 0.439 | 0.5341 | 0.4 |
| 90 | 12.34 | 16.1 | 0.453 | 0.5545 | 0.4 |
| 91 | 12.55 | 15.9 | 0.787 | 0.6043 | 1.0 |
| 92 | 12.77 | 15.7 | 0.422 | 0.5697 | 0.3 |
| 93 | 12.89 | 15.6 | 0.455 | 0.6187 | 0.4 |
| 94 | 13.13 | 15.4 | 0.966 | 0.7080 | 1.4 |
| 95 | 13.42 | 15.2 | 1.224 | 0.8066 | 2.0 |
| 96 | 13.87 | 14.8 | 0.854 | 0.7625 | 1.0 |
| 97 | 14.67 | 14.2 | 1.847 | 1.4975 | 2.4 |
| 98 | 14.92 | 14.0 | 1.556 | 1.3602 | 1.6 |
| 99 | 16.49 | 12.7 | 0.223 | 0.4976 | 0.1 |
| 100 | 16.68 | 12.6 | 0.324 | 0.4707 | 0.2 |
| 101 | 16.87 | 12.4 | 0.471 | 0.4916 | 0.4 |
| 102 | 17.63 | 11.8 | 0.262 | 0.4858 | 0.1 |
| 103 | 18.34 | 11.2 | 0.396 | 1.9721 | 0.1 |
| 104 | 19.24 | 10.6 | 0.629 | 1.1423 | 0.3 |
| 105 | 20.24 | 9.8 | 0.783 | 0.5033 | 0.9 |
| 106 | 20.34 | 9.7 | 0.903 | 0.5082 | 1.0 |
| 107 | 20.92 | 9.3 | 1.157 | 0.5295 | 1.6 |
| 108 | 21.13 | 9.2 | 1.100 | 0.5146 | 1.6 |
| 109 | 22.10 | 8.5 | 0.664 | 0.5416 | 0.6 |
| 110 | 22.41 | 8.3 | 1.108 | 0.5084 | 1.4 |
| 111 | 22.52 | 8.2 | 1.113 | 0.5163 | 1.4 |
| 112 | 22.73 | 8.1 | 1.223 | 0.5180 | 1.7 |
| 113 | 23.13 | 7.8 | 1.203 | 0.6114 | 1.4 |
| 114 | 23.46 | 7.6 | 1.271 | 0.6348 | 1.4 |
| 115 | 24.23 | 7.1 | 1.766 | 0.5641 | 4.4 |
| 116 | 24.76 | 6.8 | 1.186 | 0.5148 | 2.2 |
| 117 | 25.60 | 6.4 | 2.175 | 0.5283 | 4.2 |
| 118 | 26.03 | 6.1 | 1.949 | 0.5498 | 4.1 |
| 119 | 26.89 | 5.7 | 1.286 | 0.6192 | 4.4 |
| 120 | 27.11 | 5.6 | 0.978 | 0.6940 | 0.6 |
| 121 | 27.90 | 5.2 | 0.660 | 0.6192 | 0.3 |
| 122 | 28.11 | 5.1 | 0.507 | 0.5466 | 0.2 |
| 123 | 28.41 | 4.9 | 0.931 | 0.5426 | 0.8 |
| 124 | 28.64 | 4.8 | 0.911 | 0.4865 | 0.7 |
| 125 | 28.96 | 4.7 | 0.384 | 0.2522 | 0.3 |
| 126 | 29.24 | 4.6 | 0.222 | 0.2443 | 0.1 |
| 127 | 29.43 | 4.5 | 0.409 | 0.2015 | 0.3 |
| 128 | 29.58 | 4.4 | 0.422 | 0.1967 | 0.3 |
| 129 | 30.31 | 4.1 | 1.151 | 0.3065 | 2.2 |
| 130 | 30.56 | 4.0 | 1.072 | 0.3373 | 1.5 |
| 131 | 30.98 | 3.9 | 1.289 | 0.5223 | 1.0 |
| 132 | 31.23 | 3.8 | 1.061 | 0.5365 | 0.6 |

The heat capacity comes to 2.13 MJ/(m³ K), and the last column to 1.32 W/(m K). The mean mode moves at 0.74 km/s and has a width of 0.37 THz, against a mean spacing between branches of 31.73/132 = 0.24 THz. Weighted by the particle conductivity, the median speed is 4.00 km/s, the median lifetime 3.5 ps and the median mean free path 24 nm.

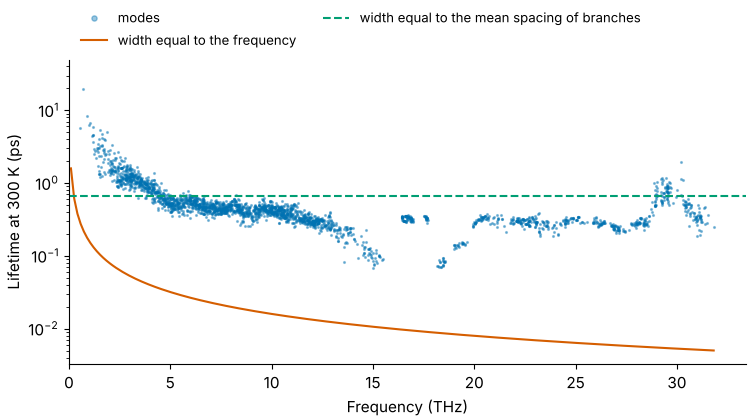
The lifetimes at 300 K of 2,500 modes of S40, picked at random from the mesh's distinct wave vectors. Modes below the dashed line overlap their neighbours, as do some above it where branches crowd. Below the solid line a mode would hardly oscillate, and none of those drawn lies there.

#### The conductivity

Conductivities are in W/(m K). x, y and z are the Cartesian axes in which the conventional cell's unit vectors are a = (1.000, 0.000, 0.000), b = (−0.310, 0.951, 0.000), c = (−0.136, −0.140, 0.981).

| T (K) | xx | yy | zz | yz | xz | xy | Mean as particles | Mean between branches | Mean in total | Width ÷ frequency, capped at 100%, mean by heat capacity |
| --- | --- | --- | --- | --- | --- | --- | --- | --- | --- | --- |
| 50 | 13.411 | 25.085 | 4.765 | −1.453 | −0.166 | −5.143 | 14.378 | 0.042 | 14.420 | 0.4% |
| 100 | 4.920 | 8.381 | 1.737 | −0.464 | −0.063 | −1.499 | 4.765 | 0.248 | 5.013 | 1.3% |
| 150 | 3.323 | 5.254 | 1.215 | −0.281 | −0.045 | −0.830 | 2.814 | 0.450 | 3.264 | 2.2% |
| 200 | 2.738 | 4.054 | 1.048 | −0.211 | −0.040 | −0.565 | 2.017 | 0.596 | 2.613 | 3.0% |
| 300 | 2.287 | 3.068 | 0.958 | −0.153 | −0.039 | −0.343 | 1.320 | 0.784 | 2.104 | 4.5% |
| 400 | 2.098 | 2.643 | 0.951 | −0.129 | −0.042 | −0.247 | 0.998 | 0.900 | 1.897 | 5.9% |
| 500 | 1.989 | 2.403 | 0.961 | −0.116 | −0.044 | −0.194 | 0.806 | 0.978 | 1.784 | 7.3% |
| 600 | 1.916 | 2.246 | 0.974 | −0.107 | −0.046 | −0.160 | 0.677 | 1.035 | 1.712 | 8.7% |
| 750 | 1.840 | 2.091 | 0.996 | −0.098 | −0.048 | −0.129 | 0.547 | 1.096 | 1.643 | 10.8% |
| 900 | 1.789 | 1.990 | 1.016 | −0.092 | −0.049 | −0.109 | 0.458 | 1.140 | 1.598 | 12.9% |

At 300 K the principal values are 0.944, 2.16 and 3.20, and the terms between branches give 37% of the mean. From 300 to 600 K the mean goes as T to the power −0.30, where particles with a classical heat capacity would give −1. The value at 50 K hangs on few modes, and is the least sure.

With the heat capacity C, the mean conductivity gives the diffusivity κ/C, which sets how fast a change of temperature spreads, and the effusivity √(κC), which sets how much heat a surface takes up.

| T (K) | κ (W/(m K)) | C (MJ/(m³ K)) | Diffusivity (mm²/s) | Effusivity (W √s/(m² K)) |
| --- | --- | --- | --- | --- |
| 100 | 5.01 | 0.920 | 5.45 | 2150 |
| 300 | 2.10 | 2.13 | 0.989 | 2120 |
| 600 | 1.71 | 2.63 | 0.651 | 2120 |

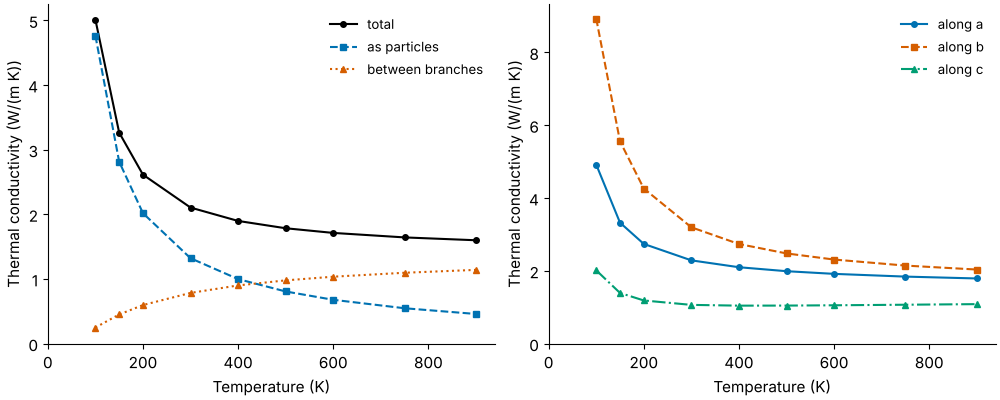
The lattice's thermal conductivity of S40, from the first run (on a mesh, with Lorentzian lines), as the mean over directions with its two parts (left), and in total along the conventional cell's axes (right).

#### Which phonons carry it

| Frequency (THz) | Particle conductivity at 300 K (mW/(m K)) |
| --- | --- |
| 0.00 to 1.59 | 860.4 |
| 1.59 to 3.18 | 271.2 |
| 3.18 to 4.77 | 54.6 |
| 4.77 to 6.36 | 21.2 |
| 6.36 to 7.95 | 16.8 |
| 7.95 to 9.55 | 21.7 |
| 9.55 to 11.14 | 15.2 |
| 11.14 to 12.73 | 8.0 |
| 12.73 to 14.32 | 6.0 |
| 14.32 to 15.91 | 2.9 |
| 15.91 to 17.50 | 0.7 |
| 17.50 to 19.09 | 0.2 |
| 19.09 to 20.68 | 2.5 |
| 20.68 to 22.27 | 4.6 |
| 22.27 to 23.86 | 8.7 |
| 23.86 to 25.45 | 7.5 |
| 25.45 to 27.04 | 9.4 |
| 27.04 to 28.64 | 2.0 |
| 28.64 to 30.23 | 3.4 |
| 30.23 to 31.82 | 3.4 |

| Mean free path up to (nm) | Share of the particle conductivity |
| --- | --- |
| 0.24 | 1.5% |
| 0.48 | 6.0% |
| 0.96 | 11.4% |
| 1.9 | 16.9% |
| 3.9 | 22.2% |
| 7.7 | 29.3% |
| 15 | 38.4% |
| 31 | 52.7% |
| 62 | 67.6% |

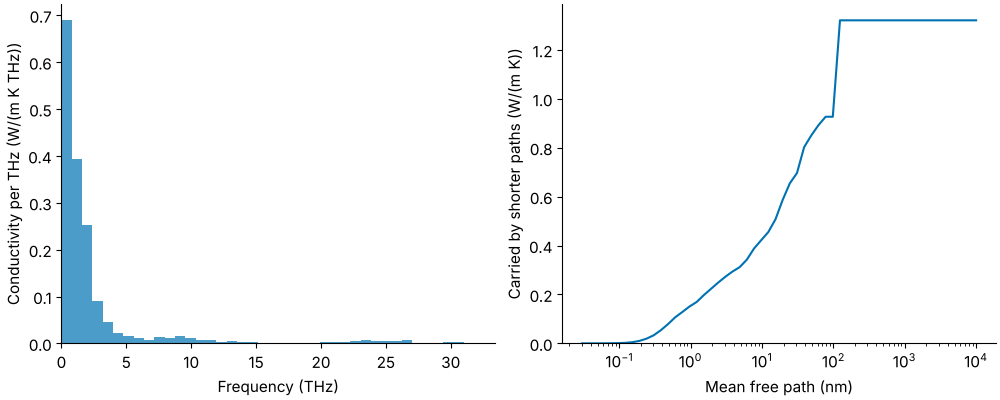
Which phonons of S40 carry the particle part of the conductivity at 300 K, by frequency (left) and accumulated over mean free path (right). Half of it comes from under 1.0 THz, and half from paths shorter than 24 nm.

Walls a distance L apart add a rate of about v/L to each mode. This is the mean conductivity with them, taking the terms between branches as unchanged, beside that of an isotopically pure crystal.

| T (K) | Large crystal | L = 10 nm | L = 30 nm | L = 100 nm | L = 1,000 nm | No isotopes |
| --- | --- | --- | --- | --- | --- | --- |
| 100 | 5.01 | 1.05 | 1.64 | 2.53 | 4.29 | 5.02 |
| 300 | 2.10 | 1.30 | 1.52 | 1.77 | 2.05 | 2.11 |
| 600 | 1.71 | 1.39 | 1.51 | 1.61 | 1.70 | 1.71 |

#### Convergence

At 300 K, as means over directions in W/(m K):

| Run | Wave vectors | Range of the constants (Å) | As particles | Between branches | Total |
| --- | --- | --- | --- | --- | --- |
| Main | 120 | 5.18 | 1.320 | 0.784 | 2.104 |
| Coarser mesh | 40 | 5.18 | 0.739 | 0.799 | 1.538 |
| Coarser mesh and shorter range | 40 | 4.24 | 0.610 | 0.816 | 1.426 |

The runs' differences give an error bar on the mean at 300 K. Where the finer mesh gives more, what a mesh misses is taken to go as its spacing.

| Source | Arithmetic | Change (W/(m K)) |
| --- | --- | --- |
| Mesh, carried on to an endless one | (2.104 − 1.538)/(∛(120/40) − 1) | 1.280 |
| Range of the constants | 1.426 − 1.538 | −0.112 |

The root of the sum of their squares is 1.285 W/(m K).

A finite mesh misses the longest sound waves, and relaxation times treat collisions that keep the crystal momentum as if they resisted the flow. Both tend to make the value too low, and leaving out four-phonon scattering and defects makes it too high.

### The polymorph's values

At 300 K the mean is 2.1 ± 1.3 W/(m K). That bar is the mean's alone, and covers the mesh and the range of the third-order constants, but those constants weren't tested against DFT for S40. It doesn't cover the harmonic supercell's size, four-phonon scattering, the shift of frequencies with temperature or defects, which may matter more.

At 300 K S40 conducts 2.29, 3.19 and 1.06 W/(m K) along its conventional axes a, b and c. Half of its particle part comes from mean free paths under 24 nm, and grains of 30 nm would bring the mean down to 1.52 W/(m K).

In S40 a coarser mesh changes the value at 300 K by −27%, so it isn't converged to better than that. In S40 a single mode and its images carry 30% of the particle part, which a finer mesh may change. With the force constants interpolated between the supercell's own wave vectors, S40 has imaginary modes down to 0.48i THz, which are left out of any sum that meets them. At q = (−3/22, 1/22, −4/11) in the conventional cell's reciprocal axes, interpolation gives 0.48i THz, and a supercell that holds that wave vector gives 0.99 THz. So that mode is an artefact of the interpolation. False softness tends to overstate the atoms' thermal motion, and makes other values that hang on the lowest modes less sure. For Ti in S40 52% of the rms force isn't harmonic at 600 K, so that element's motion is rough from there. No separate long-range electric term is added to the phonons, so the splitting of longitudinal from transverse optical modes is missing at Γ and rough near it. The values are for a perfect crystal, and assume that the phase survives at each temperature.



Further known sources of error: the mesh of k-points or wave vectors.

## Powder patterns and thermal motion of polymorph S40

DFT here is VASP in r²SCAN+rVV10.

The phonons here are calculated in the learned interatomic potential that was used for the structure search.

A powder pattern is how a laboratory would recognise the phase. The lines' places follow from the cell by Bragg's law, λ = 2d sin θ, and their strengths from the structure factor F = Σ f·exp(−2π² g·U·g)·exp(2πi g·r), summed over the atoms. Here g is the reciprocal vector of length 1/d, r an atom's place, U its tensor of mean square displacements, and f its scattering strength. For X-rays f starts at the atomic number and falls with sin θ/λ, and for neutrons it's a fixed length, which doesn't grow with the atomic number. Both come from standard tables for neutral, natural atoms. The wavelength is set to λ = 1.5406 Å (copper Kα₁) throughout.

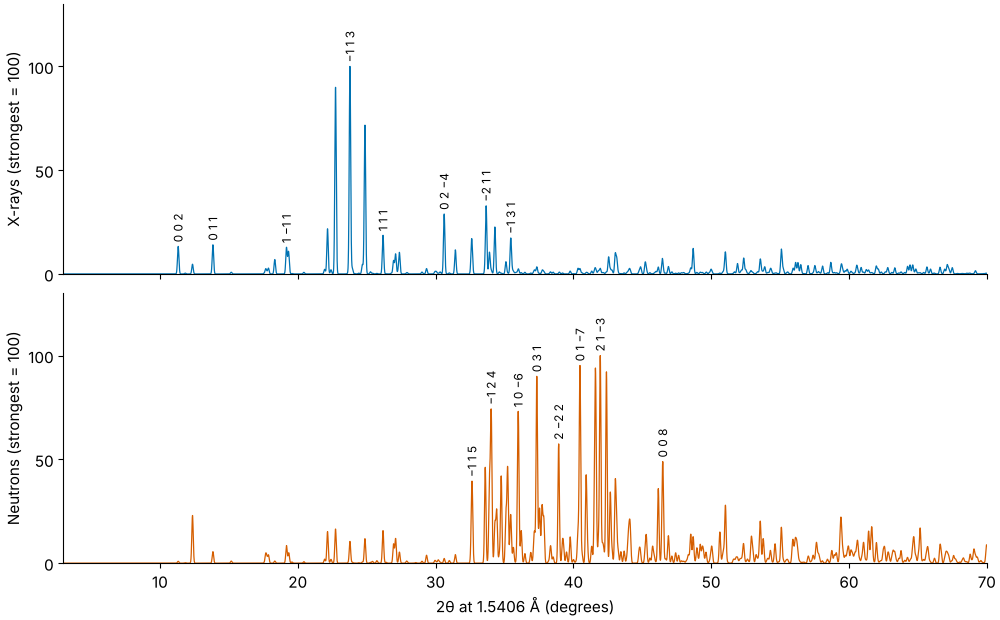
The calculated powder pattern of S40, for X-rays (top) and neutrons (bottom). Lines are given a full width of 0.12°, and some strong peaks are labelled, in the conventional cell of S40, by the reflection that adds the most at their top.

### Polymorph S40

DFT's static cell, in P1, has a = 5.314, b = 7.915 and c = 15.804 Å, with α = 95.6°, β = 97.6° and γ = 107.8°. The thermal strain comes from the learned potential's phonons in twelve strained cells. To first order it is the elastic compliance times Σ E·γ/V, where E is a mode's energy with its zero-point part, γ its Grüneisen tensor and V the volume. At 300 K that gives 0.21%, 0.23% and 0.76% along a, b and c. The cell then has a = 5.325, b = 7.932 and c = 15.925 Å, with α = 95.4°, β = 97.8° and γ = 107.9°, which is 1.1% larger in volume. The fractional coordinates are left as DFT's.

#### Thermal motion

An atom of mass m has U = Σ E·e·e*/(m·ω²), averaged over the mesh's wave vectors and summed over the branches, where E is a mode's energy with its zero-point part and e the atom's part of its eigenvector. These come from the learned potential's harmonic phonons, on a mesh of 12×8×4. A finite mesh misses a little of the longest waves' motion. At 300 K the distinct sites have the following, in Å², with B = 8π²U for the mean.

| Element and Wyckoff letter | x | y | z | Least U | Middle | Greatest | Mean U | B |
| --- | --- | --- | --- | --- | --- | --- | --- | --- |
| O a | 0.0993 | 0.9167 | 0.7116 | 0.0077 | 0.0130 | 0.0174 | 0.0127 | 1.00 |
| O a | 0.8110 | 0.7637 | 0.9714 | 0.0078 | 0.0151 | 0.0181 | 0.0137 | 1.08 |
| O a | 0.1320 | 0.7127 | 0.5289 | 0.0075 | 0.0163 | 0.0189 | 0.0142 | 1.12 |
| O a | 0.7671 | 0.0280 | 0.5898 | 0.0068 | 0.0170 | 0.0230 | 0.0156 | 1.23 |
| O a | 0.4157 | 0.5674 | 0.7885 | 0.0080 | 0.0146 | 0.0187 | 0.0138 | 1.09 |
| O a | 0.9006 | 0.5589 | 0.7631 | 0.0071 | 0.0167 | 0.0194 | 0.0144 | 1.14 |
| O a | 0.4997 | 0.2429 | 0.7380 | 0.0052 | 0.0193 | 0.0215 | 0.0154 | 1.21 |
| O a | 0.1331 | 0.5027 | 0.9264 | 0.0071 | 0.0121 | 0.0208 | 0.0133 | 1.05 |
| O a | 0.6120 | 0.6723 | 0.6322 | 0.0062 | 0.0092 | 0.0158 | 0.0104 | 0.82 |
| O a | 0.2955 | 0.8469 | 0.8723 | 0.0064 | 0.0090 | 0.0138 | 0.0097 | 0.77 |
| O a | 0.6287 | 0.3562 | 0.5874 | 0.0074 | 0.0096 | 0.0139 | 0.0103 | 0.81 |
| O a | 0.1615 | 0.1654 | 0.8543 | 0.0080 | 0.0162 | 0.0294 | 0.0178 | 1.41 |
| O a | 0.6315 | 0.9474 | 0.7521 | 0.0076 | 0.0154 | 0.0189 | 0.0140 | 1.11 |
| O a | 0.6736 | 0.1709 | 0.9008 | 0.0081 | 0.0104 | 0.0141 | 0.0109 | 0.86 |
| O a | 0.1730 | 0.3808 | 0.6313 | 0.0069 | 0.0150 | 0.0169 | 0.0129 | 1.02 |
| O a | 0.1212 | 0.3972 | 0.2141 | 0.0075 | 0.0125 | 0.0174 | 0.0125 | 0.99 |
| O a | 0.9235 | 0.2709 | 0.4722 | 0.0074 | 0.0160 | 0.0201 | 0.0145 | 1.15 |
| O a | 0.0781 | 0.1980 | 0.0199 | 0.0084 | 0.0231 | 0.0374 | 0.0230 | 1.81 |
| O a | 0.8148 | 0.5103 | 0.0857 | 0.0071 | 0.0159 | 0.0229 | 0.0153 | 1.21 |
| O a | 0.2919 | 0.0242 | 0.2524 | 0.0072 | 0.0151 | 0.0241 | 0.0155 | 1.22 |
| O a | 0.8346 | 0.0799 | 0.2868 | 0.0075 | 0.0124 | 0.0170 | 0.0123 | 0.97 |
| O a | 0.4755 | 0.7387 | 0.2509 | 0.0053 | 0.0193 | 0.0248 | 0.0165 | 1.30 |
| O a | 0.1469 | 0.9635 | 0.4134 | 0.0068 | 0.0168 | 0.0235 | 0.0157 | 1.24 |
| O a | 0.6307 | 0.1601 | 0.1321 | 0.0062 | 0.0098 | 0.0155 | 0.0105 | 0.83 |
| O a | 0.3356 | 0.3160 | 0.3682 | 0.0062 | 0.0094 | 0.0136 | 0.0097 | 0.77 |
| O a | 0.7874 | 0.8646 | 0.1307 | 0.0073 | 0.0131 | 0.0165 | 0.0123 | 0.97 |
| O a | 0.6792 | 0.6450 | 0.4097 | 0.0068 | 0.0097 | 0.0137 | 0.0101 | 0.80 |
| O a | 0.6622 | 0.4544 | 0.2472 | 0.0070 | 0.0161 | 0.0224 | 0.0151 | 1.20 |
| O a | 0.1650 | 0.6050 | 0.3708 | 0.0067 | 0.0142 | 0.0165 | 0.0125 | 0.99 |
| O a | 0.2737 | 0.8342 | 0.0909 | 0.0071 | 0.0096 | 0.0137 | 0.0101 | 0.80 |
| Ca a | 0.5932 | 0.9767 | 0.0032 | 0.0062 | 0.0122 | 0.0159 | 0.0115 | 0.90 |
| Ca a | 0.3657 | 0.4969 | 0.5011 | 0.0064 | 0.0100 | 0.0109 | 0.0091 | 0.72 |
| Ti a | 0.5408 | 0.4507 | 0.6986 | 0.0061 | 0.0077 | 0.0089 | 0.0076 | 0.60 |
| Ti a | 0.3886 | 0.0593 | 0.7985 | 0.0077 | 0.0085 | 0.0107 | 0.0090 | 0.71 |
| Ti a | 0.5390 | 0.9369 | 0.2004 | 0.0063 | 0.0089 | 0.0093 | 0.0082 | 0.64 |
| Ti a | 0.4149 | 0.5395 | 0.3018 | 0.0066 | 0.0089 | 0.0092 | 0.0082 | 0.65 |
| V a | 0.0194 | 0.2622 | 0.9268 | 0.0059 | 0.0085 | 0.0097 | 0.0080 | 0.63 |
| V a | 0.7758 | 0.8909 | 0.6708 | 0.0050 | 0.0078 | 0.0083 | 0.0070 | 0.55 |
| V a | 0.8694 | 0.2572 | 0.5706 | 0.0056 | 0.0066 | 0.0078 | 0.0066 | 0.52 |
| V a | 0.1828 | 0.6213 | 0.8375 | 0.0052 | 0.0073 | 0.0080 | 0.0068 | 0.54 |
| V a | 0.0270 | 0.7332 | 0.4306 | 0.0057 | 0.0063 | 0.0077 | 0.0065 | 0.52 |
| V a | 0.8050 | 0.3779 | 0.1693 | 0.0051 | 0.0070 | 0.0083 | 0.0068 | 0.54 |
| V a | 0.9266 | 0.7413 | 0.0690 | 0.0058 | 0.0072 | 0.0078 | 0.0070 | 0.55 |
| V a | 0.1518 | 0.0997 | 0.3317 | 0.0052 | 0.0073 | 0.0083 | 0.0069 | 0.55 |

| T (K) | Mean U of O | Mean U of Ca | Mean U of Ti | Mean U of V |
| --- | --- | --- | --- | --- |
| 0 | 0.0042 | 0.0026 | 0.0019 | 0.0016 |
| 100 | 0.0060 | 0.0042 | 0.0033 | 0.0028 |
| 200 | 0.0096 | 0.0071 | 0.0057 | 0.0048 |
| 300 | 0.0135 | 0.0103 | 0.0082 | 0.0070 |
| 400 | 0.0176 | 0.0135 | 0.0108 | 0.0092 |
| 600 | 0.0258 | 0.0201 | 0.0161 | 0.0136 |
| 900 | 0.0384 | 0.0299 | 0.0240 | 0.0203 |

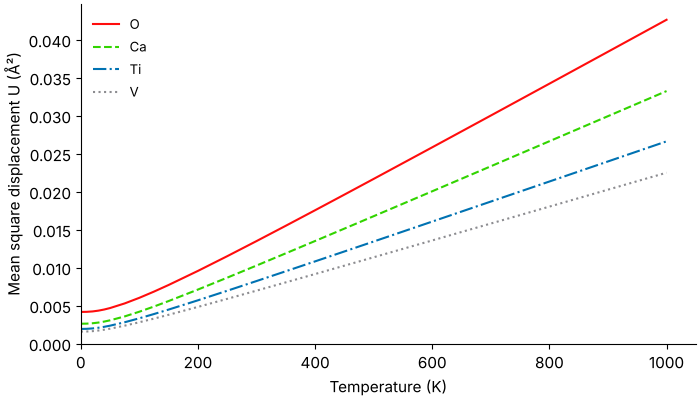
The harmonic mean square displacement along one direction in S40, averaged over directions and over each element's atoms. What remains at 0 K is zero-point motion.

#### The strongest X-ray line, worked through

For −1 1 3, d = 3.7372 Å, so 2θ = 23.79° and sin θ/λ = 0.1338 per Å. Each element's sum is over its atoms in the calculated cell of 44, and holds their phases and thermal factors.

| Element | f (electrons) | Sum, real part | Imaginary part |
| --- | --- | --- | --- |
| O | 6.74 | 7.841 | 1.477 |
| Ca | 16.22 | −1.424 | −0.126 |
| Ti | 18.19 | 3.848 | 0.614 |
| V | 19.23 | 7.174 | 1.389 |

Adding f times each sum gives |F| = 242.0 electrons. The line's strength is |F|² times the number of equivalent reflections, 2, times the Lorentz and polarisation factor (1 + cos²2θ)/(sin²θ·cos θ) = 44.2. Neutrons have the same form without the factor 1 + cos²2θ.

#### Lines

From 2θ = 3.1° to 70°, 328 distinct reflections reach 1% of the strongest for X-rays or for neutrons. These are the 150 strongest. Reflections that overlap are listed apart.

| h k l | d (Å) | 2θ (°) | Equivalents | X-ray F (electrons) | X-ray strength (strongest = 100) | Neutron F (fm) | Neutron strength (strongest = 100) |
| --- | --- | --- | --- | --- | --- | --- | --- |
| 0 0 2 | 7.8056 | 11.33 | 2 | 41.4 | 13.4 | 3.3 | 0.9 |
| 0 1 −1 | 7.1523 | 12.37 | 2 | 26.9 | 4.7 | 18.4 | 23.1 |
| 0 1 1 | 6.3901 | 13.85 | 2 | 52.2 | 14.2 | 10.1 | 5.6 |
| −1 1 1 | 4.8347 | 18.34 | 2 | 48.9 | 7.0 | 5.7 | 1.0 |
| 1 −1 1 | 4.6229 | 19.18 | 2 | 69.0 | 12.7 | 17.2 | 8.5 |
| 0 1 −3 | 4.5916 | 19.32 | 2 | 48.5 | 6.2 | 4.6 | 0.6 |
| 1 0 −2 | 4.5827 | 19.35 | 2 | 45.3 | 5.4 | 12.7 | 4.5 |
| 0 1 3 | 4.0078 | 22.16 | 2 | 105.3 | 22.0 | 26.6 | 15.3 |
| 1 0 2 | 3.9068 | 22.74 | 2 | 219.9 | 90.7 | 28.3 | 16.5 |
| −1 1 3 | 3.7372 | 23.79 | 2 | 242.0 | 100.0 | 23.4 | 10.4 |
| 1 −2 0 | 3.6027 | 24.69 | 2 | 53.4 | 4.5 | 5.6 | 0.6 |
| 0 2 −2 | 3.5761 | 24.88 | 2 | 214.8 | 71.7 | 25.9 | 11.6 |
| 1 1 1 | 3.4000 | 26.19 | 2 | 116.0 | 18.8 | 31.6 | 15.8 |
| 1 1 −3 | 3.3051 | 26.96 | 2 | 70.1 | 6.4 | 24.9 | 9.2 |
| 1 −2 2 | 3.2875 | 27.10 | 2 | 86.4 | 9.7 | 28.4 | 11.8 |
| −1 2 2 | 3.2549 | 27.38 | 2 | 90.0 | 10.3 | 19.2 | 5.4 |
| 0 2 −4 | 2.9167 | 30.63 | 2 | 170.8 | 29.1 | 13.9 | 2.3 |
| 1 0 4 | 2.8431 | 31.44 | 2 | 111.3 | 11.7 | 19.2 | 4.1 |
| 0 1 5 | 2.7436 | 32.61 | 2 | 121.6 | 12.9 | 38.0 | 15.0 |
| 1 1 3 | 2.7397 | 32.66 | 2 | 55.6 | 2.7 | 29.8 | 9.2 |
| −1 1 5 | 2.7396 | 32.66 | 2 | 61.1 | 3.2 | 43.6 | 19.7 |
| 1 −2 4 | 2.6647 | 33.61 | 2 | 50.1 | 2.1 | 68.3 | 45.9 |
| −2 1 1 | 2.6595 | 33.67 | 2 | 196.9 | 31.6 | 9.9 | 1.0 |
| 1 1 −5 | 2.6416 | 33.91 | 2 | 111.9 | 10.0 | 61.0 | 36.0 |
| 1 2 −2 | 2.6337 | 34.01 | 2 | 29.2 | 0.7 | 63.6 | 38.9 |
| −1 2 4 | 2.6301 | 34.06 | 2 | 37.5 | 1.1 | 66.7 | 42.7 |
| 1 2 0 | 2.6119 | 34.31 | 2 | 170.4 | 22.7 | 43.2 | 17.6 |
| −2 1 2 | 2.6063 | 34.38 | 2 | 18.7 | 0.3 | 23.2 | 5.1 |
| 0 0 6 | 2.6019 | 34.44 | 2 | 6.4 | 0.0 | 49.3 | 22.8 |
| 1 −3 1 | 2.5785 | 34.76 | 2 | 21.7 | 0.4 | 67.0 | 41.5 |
| 1 −1 5 | 2.5541 | 35.11 | 2 | 89.5 | 5.9 | 50.8 | 23.4 |
| 2 −1 1 | 2.5454 | 35.23 | 2 | 23.4 | 0.4 | 71.1 | 45.5 |
| 2 0 −1 | 2.5337 | 35.40 | 2 | 12.4 | 0.1 | 23.4 | 4.9 |
| −1 3 1 | 2.5296 | 35.46 | 2 | 153.3 | 17.1 | 48.2 | 20.7 |
| 0 3 −1 | 2.5163 | 35.65 | 2 | 40.9 | 1.2 | 29.1 | 7.5 |
| 2 0 0 | 2.4952 | 35.96 | 2 | 12.9 | 0.1 | 58.2 | 29.4 |
| 1 0 −6 | 2.4921 | 36.01 | 2 | 52.3 | 1.9 | 69.5 | 41.8 |
| −2 1 3 | 2.4903 | 36.04 | 2 | 21.1 | 0.3 | 36.1 | 11.3 |
| −2 2 1 | 2.4782 | 36.22 | 2 | 18.7 | 0.2 | 36.1 | 11.2 |
| 1 0 5 | 2.4610 | 36.48 | 2 | 34.4 | 0.8 | 23.4 | 4.6 |
| 1 1 4 | 2.4333 | 36.91 | 2 | 25.5 | 0.4 | 25.1 | 5.2 |
| −2 2 2 | 2.4173 | 37.16 | 2 | 31.1 | 0.6 | 31.4 | 8.1 |
| −1 3 2 | 2.4145 | 37.21 | 2 | 41.3 | 1.1 | 27.2 | 6.0 |
| 0 3 1 | 2.4059 | 37.35 | 2 | 70.8 | 3.3 | 104.8 | 88.9 |
| 2 0 1 | 2.3996 | 37.45 | 2 | 18.7 | 0.2 | 23.6 | 4.5 |
| 1 2 −4 | 2.3934 | 37.55 | 2 | 19.7 | 0.3 | 56.8 | 25.8 |
| 0 3 −3 | 2.3841 | 37.70 | 2 | 13.1 | 0.1 | 40.9 | 13.3 |
| −1 1 6 | 2.3811 | 37.75 | 2 | 52.8 | 1.8 | 46.6 | 17.3 |
| 1 −3 3 | 2.3745 | 37.86 | 2 | 2.1 | 0.0 | 46.1 | 16.8 |
| 2 −2 2 | 2.3114 | 38.93 | 2 | 7.5 | 0.0 | 87.0 | 56.8 |
| 0 2 −6 | 2.2958 | 39.21 | 2 | 29.3 | 0.5 | 35.3 | 9.2 |
| 2 0 −4 | 2.2914 | 39.29 | 2 | 3.7 | 0.0 | 30.1 | 6.7 |
| 0 3 2 | 2.2793 | 39.50 | 2 | 7.9 | 0.0 | 27.2 | 5.4 |
| −1 3 3 | 2.2647 | 39.77 | 2 | 21.1 | 0.3 | 40.1 | 11.6 |
| 2 −1 3 | 2.2353 | 40.32 | 2 | 38.4 | 0.8 | 28.0 | 5.5 |
| 1 −1 6 | 2.2337 | 40.35 | 2 | 60.5 | 2.0 | 37.2 | 9.8 |
| 0 1 −7 | 2.2267 | 40.48 | 2 | 65.7 | 2.3 | 114.9 | 92.5 |
| 2 1 −1 | 2.2034 | 40.93 | 2 | 34.8 | 0.6 | 77.5 | 41.2 |
| 2 1 −2 | 2.1986 | 41.02 | 2 | 31.8 | 0.5 | 33.4 | 7.6 |
| 1 0 −7 | 2.1828 | 41.33 | 2 | 51.7 | 1.4 | 34.7 | 8.1 |
| 2 −2 3 | 2.1734 | 41.52 | 2 | 30.5 | 0.5 | 40.1 | 10.8 |
| 1 2 3 | 2.1731 | 41.52 | 2 | 25.5 | 0.3 | 27.7 | 5.1 |
| −2 2 4 | 2.1701 | 41.58 | 2 | 64.0 | 2.1 | 84.2 | 47.3 |
| 1 1 5 | 2.1679 | 41.63 | 2 | 38.4 | 0.8 | 86.7 | 50.1 |
| 2 1 0 | 2.1652 | 41.68 | 2 | 30.1 | 0.5 | 26.3 | 4.6 |
| 1 0 6 | 2.1580 | 41.83 | 2 | 55.2 | 1.5 | 40.4 | 10.8 |
| 2 1 −3 | 2.1518 | 41.95 | 2 | 72.9 | 2.7 | 123.3 | 100.0 |
| 2 −3 0 | 2.1440 | 42.11 | 2 | 33.9 | 0.6 | 35.0 | 8.0 |
| 2 0 −5 | 2.1396 | 42.20 | 2 | 30.6 | 0.5 | 30.4 | 6.0 |
| 0 3 3 | 2.1300 | 42.40 | 2 | 36.5 | 0.7 | 117.7 | 89.3 |
| 1 −2 6 | 2.1225 | 42.56 | 2 | 129.9 | 8.2 | 10.6 | 0.7 |
| 2 −3 1 | 2.1167 | 42.68 | 2 | 67.8 | 2.2 | 73.1 | 34.1 |
| 2 0 3 | 2.1110 | 42.80 | 2 | 61.4 | 1.8 | 31.1 | 6.1 |
| 0 3 −5 | 2.1000 | 43.04 | 2 | 140.3 | 9.3 | 74.6 | 35.0 |
| −1 2 6 | 2.0963 | 43.12 | 2 | 16.0 | 0.1 | 35.1 | 7.7 |
| −1 1 7 | 2.0956 | 43.13 | 2 | 50.3 | 1.2 | 37.7 | 8.9 |
| 1 1 −7 | 2.0948 | 43.15 | 2 | 112.1 | 5.9 | 14.5 | 1.3 |
| 2 1 1 | 2.0905 | 43.24 | 2 | 35.2 | 0.6 | 30.4 | 5.8 |
| −2 3 2 | 2.0812 | 43.45 | 2 | 20.2 | 0.2 | 30.0 | 5.6 |
| 2 1 −4 | 2.0705 | 43.68 | 2 | 33.3 | 0.5 | 30.9 | 5.9 |
| 0 1 7 | 2.0573 | 43.98 | 2 | 42.7 | 0.8 | 40.3 | 9.8 |
| 2 −3 2 | 2.0540 | 44.05 | 2 | 37.3 | 0.6 | 36.9 | 8.2 |
| 1 −3 5 | 2.0535 | 44.06 | 2 | 52.6 | 1.2 | 26.9 | 4.4 |
| 1 2 −6 | 2.0507 | 44.13 | 2 | 54.2 | 1.3 | 47.0 | 13.3 |
| 2 −2 4 | 2.0227 | 44.77 | 2 | 52.4 | 1.2 | 29.9 | 5.3 |
| −2 2 5 | 2.0192 | 44.85 | 2 | 61.5 | 1.6 | 30.4 | 5.4 |
| 0 2 6 | 2.0039 | 45.21 | 2 | 111.7 | 5.3 | 32.1 | 5.9 |
| −2 3 3 | 2.0006 | 45.29 | 2 | 38.0 | 0.6 | 31.2 | 5.6 |
| 1 2 4 | 2.0004 | 45.30 | 2 | 56.2 | 1.3 | 33.3 | 6.4 |
| 2 0 −6 | 1.9818 | 45.75 | 2 | 8.8 | 0.0 | 36.9 | 7.7 |
| 2 1 −5 | 1.9658 | 46.14 | 2 | 51.9 | 1.1 | 38.9 | 8.4 |
| 2 −3 3 | 1.9646 | 46.17 | 2 | 77.1 | 2.4 | 71.9 | 28.8 |
| 2 0 4 | 1.9534 | 46.45 | 2 | 126.0 | 6.3 | 59.0 | 19.1 |
| 0 0 8 | 1.9514 | 46.50 | 2 | 60.4 | 1.5 | 78.1 | 33.5 |
| 1 0 −8 | 1.9354 | 46.91 | 2 | 80.4 | 2.5 | 39.2 | 8.3 |
| 1 0 7 | 1.9155 | 47.42 | 2 | 30.0 | 0.3 | 30.5 | 4.9 |
| 2 1 3 | 1.8748 | 48.52 | 2 | 84.2 | 2.6 | 43.4 | 9.6 |
| −2 2 6 | 1.8686 | 48.69 | 2 | 182.3 | 11.9 | 48.3 | 11.9 |
| 2 −3 4 | 1.8590 | 48.96 | 2 | 45.1 | 0.7 | 37.8 | 7.2 |
| 2 2 −1 | 1.8505 | 49.20 | 2 | 42.1 | 0.6 | 38.8 | 7.5 |
| 1 3 2 | 1.8451 | 49.35 | 2 | 43.9 | 0.7 | 35.9 | 6.4 |
| 0 2 −8 | 1.8420 | 49.44 | 2 | 21.7 | 0.2 | 31.7 | 5.0 |
| 2 2 0 | 1.8202 | 50.07 | 2 | 42.1 | 0.6 | 29.9 | 4.3 |
| 2 −4 0 | 1.8013 | 50.63 | 2 | 25.2 | 0.2 | 52.6 | 13.2 |
| 2 −4 1 | 1.7921 | 50.91 | 2 | 44.5 | 0.6 | 31.8 | 4.8 |
| 0 4 −4 | 1.7881 | 51.04 | 2 | 160.6 | 8.3 | 72.2 | 24.5 |
| 0 4 2 | 1.7600 | 51.91 | 2 | 126.6 | 5.0 | 20.5 | 1.9 |
| 2 −3 5 | 1.7465 | 52.34 | 2 | 7.1 | 0.0 | 34.9 | 5.5 |
| 0 1 −9 | 1.7460 | 52.36 | 2 | 152.0 | 7.0 | 26.4 | 3.1 |
| 2 −2 6 | 1.7290 | 52.91 | 2 | 24.6 | 0.2 | 39.6 | 6.9 |
| 3 −2 1 | 1.7117 | 53.49 | 2 | 32.0 | 0.3 | 31.3 | 4.3 |
| 3 −1 1 | 1.7094 | 53.57 | 2 | 155.0 | 6.9 | 63.1 | 17.3 |
| −1 4 4 | 1.7036 | 53.76 | 2 | 60.1 | 1.0 | 48.0 | 9.9 |
| 1 2 6 | 1.6884 | 54.29 | 2 | 79.4 | 1.8 | 35.9 | 5.5 |
| −1 1 9 | 1.6784 | 54.64 | 2 | 20.1 | 0.1 | 42.8 | 7.7 |
| −3 2 4 | 1.6656 | 55.09 | 2 | 209.5 | 11.9 | 64.1 | 17.1 |
| 2 −4 4 | 1.6437 | 55.89 | 2 | 30.5 | 0.2 | 39.0 | 6.2 |
| −1 3 7 | 1.6421 | 55.95 | 2 | 97.7 | 2.5 | 40.8 | 6.7 |
| 1 −4 6 | 1.6384 | 56.09 | 2 | 15.6 | 0.1 | 36.6 | 5.4 |
| 2 1 5 | 1.6374 | 56.13 | 2 | 144.8 | 5.4 | 16.3 | 1.1 |
| 0 2 8 | 1.6356 | 56.19 | 2 | 20.3 | 0.1 | 40.1 | 6.5 |
| 0 4 −6 | 1.6328 | 56.30 | 2 | 143.0 | 5.3 | 19.9 | 1.6 |
| −2 4 4 | 1.6274 | 56.50 | 2 | 132.6 | 4.5 | 8.9 | 0.3 |
| 0 4 4 | 1.5975 | 57.66 | 2 | 7.2 | 0.0 | 43.8 | 7.4 |
| −1 5 1 | 1.5559 | 59.35 | 2 | 4.9 | 0.0 | 36.4 | 4.9 |
| 2 3 −1 | 1.5543 | 59.42 | 2 | 56.5 | 0.7 | 45.0 | 7.5 |
| 2 3 −3 | 1.5542 | 59.42 | 2 | 25.2 | 0.1 | 41.1 | 6.2 |
| 3 1 −1 | 1.5437 | 59.87 | 2 | 99.0 | 2.2 | 34.4 | 4.3 |
| 2 2 4 | 1.5375 | 60.13 | 2 | 74.4 | 1.2 | 39.5 | 5.6 |
| 2 0 7 | 1.5351 | 60.24 | 2 | 47.8 | 0.5 | 34.3 | 4.2 |
| 2 −3 7 | 1.5261 | 60.63 | 2 | 47.2 | 0.5 | 38.9 | 5.4 |
| 2 −5 0 | 1.5168 | 61.04 | 2 | 59.8 | 0.8 | 45.3 | 7.3 |
| 3 −4 0 | 1.5086 | 61.41 | 2 | 80.0 | 1.4 | 39.7 | 5.5 |
| 0 5 −1 | 1.5082 | 61.43 | 2 | 23.6 | 0.1 | 49.2 | 8.5 |
| −2 5 1 | 1.5039 | 61.62 | 2 | 35.9 | 0.3 | 48.8 | 8.3 |
| 2 1 −9 | 1.5027 | 61.68 | 2 | 45.5 | 0.4 | 55.5 | 10.7 |
| 2 3 −5 | 1.4958 | 61.99 | 2 | 84.0 | 1.5 | 45.6 | 7.2 |
| 2 2 −8 | 1.4853 | 62.48 | 2 | 7.2 | 0.0 | 39.4 | 5.3 |
| 3 1 −5 | 1.4832 | 62.58 | 2 | 9.0 | 0.0 | 43.0 | 6.3 |
| 1 3 −9 | 1.4450 | 64.43 | 2 | 151.0 | 4.3 | 13.3 | 0.6 |
| 2 0 −10 | 1.4412 | 64.62 | 2 | 128.8 | 3.1 | 42.0 | 5.8 |
| 1 −2 10 | 1.4393 | 64.71 | 2 | 48.3 | 0.4 | 57.0 | 10.5 |
| 0 5 −5 | 1.4305 | 65.16 | 2 | 56.0 | 0.6 | 70.4 | 16.0 |
| −1 4 7 | 1.4197 | 65.72 | 2 | 40.5 | 0.3 | 39.9 | 5.1 |
| −1 3 9 | 1.4030 | 66.60 | 2 | 133.8 | 3.2 | 50.3 | 7.9 |
| −2 5 4 | 1.3949 | 67.04 | 2 | 46.0 | 0.4 | 36.9 | 4.2 |
| −1 1 11 | 1.3933 | 67.13 | 2 | 155.5 | 4.2 | 35.0 | 3.8 |
| 1 3 7 | 1.3636 | 68.79 | 2 | 31.4 | 0.2 | 37.7 | 4.2 |
| 0 1 11 | 1.3588 | 69.07 | 2 | 22.7 | 0.1 | 45.3 | 6.1 |
| −2 5 5 | 1.3432 | 69.99 | 2 | 23.1 | 0.1 | 51.2 | 7.7 |

### Limits

As a test, six supercells were drawn from the harmonic phonons' own distribution of displacements, with zero-point motion. This is the rms force that the harmonic constants miss in them, as a share of the whole, at the first of 100, 300 and 600 K where it passes 40%. The test's supercell is smaller than the phonons', and has harmonic constants of its own. A large share need not shift an element's mean frequency much.

| T (K) | All atoms of S40 | O | Ca | Ti | V |
| --- | --- | --- | --- | --- | --- |
| 600 | 38% | 38% | 48% | 52% | 32% |

Texture, absorption, anomalous scattering and diffuse scattering are left out. With the force constants interpolated between the supercell's own wave vectors, S40 has imaginary modes down to 0.48i THz, which are left out of any sum that meets them. At q = (−3/22, 1/22, −4/11) in the conventional cell's reciprocal axes, interpolation gives 0.48i THz, and a supercell that holds that wave vector gives 0.99 THz. So that mode is an artefact of the interpolation. False softness tends to overstate the atoms' thermal motion, and makes other values that hang on the lowest modes less sure. For Ti in S40 52% of the rms force isn't harmonic at 600 K, so that element's motion is rough from there. No separate long-range electric term is added to the phonons, so the splitting of longitudinal from transverse optical modes is missing at Γ and rough near it.

## Local structure and the atoms' vibrations of polymorph S40

The phonons here are calculated in the learned interatomic potential that was used for the structure search.

Total scattering and X-ray absorption fine structure see distances between atoms, blurred by vibration. Neighbours tend to move together, so the blur is less than their separate motions would give. For two atoms joined by the unit vector d, the mean square relative displacement is σ² = d·U₁·d + d·U₂·d − 2⟨(d·u₁)(d·u₂)⟩, where U is an atom's own mean square displacement and the last term is summed over all the phonons with their phases.

### Polymorph S40

The phonons are the learned potential's, from a supercell of 2288 atoms and a mesh of 12×8×4 wave vectors. Distances are those of its static structure, with no thermal expansion.

#### Near contacts

Each row is a set of contacts that symmetry makes equal, in the first shell of its two elements. Two elements are listed if their shortest distance is within 1.25 times the larger of their nearest-neighbour distances. A shell ends at the widest gap in their distances that begins within 1.35 times the shortest. σ² is in Å². The last column is the share of the two atoms' separate motion at 300 K that their moving together removes.

| Pair | Length (Å) | In the primitive cell | σ² at 20 K | σ² at 100 K | σ² at 200 K | σ² at 300 K | σ² at 450 K | σ² at 600 K | Correlation |
| --- | --- | --- | --- | --- | --- | --- | --- | --- | --- |
| Ca–O | 2.320 | 1 | 0.0043 | 0.0045 | 0.0055 | 0.0070 | 0.0096 | 0.0124 | 63% |
| Ca–O | 2.347 | 1 | 0.0041 | 0.0044 | 0.0057 | 0.0073 | 0.0101 | 0.0131 | 62% |
| Ca–O | 2.361 | 1 | 0.0041 | 0.0045 | 0.0058 | 0.0075 | 0.0104 | 0.0134 | 55% |
| Ca–O | 2.361 | 1 | 0.0044 | 0.0047 | 0.0061 | 0.0079 | 0.0110 | 0.0142 | 58% |
| Ca–O | 2.395 | 1 | 0.0045 | 0.0049 | 0.0065 | 0.0086 | 0.0120 | 0.0156 | 52% |
| Ca–O | 2.395 | 1 | 0.0046 | 0.0052 | 0.0070 | 0.0092 | 0.0129 | 0.0168 | 53% |
| Ca–O | 2.398 | 1 | 0.0045 | 0.0050 | 0.0066 | 0.0087 | 0.0121 | 0.0158 | 50% |
| Ca–O | 2.403 | 1 | 0.0055 | 0.0060 | 0.0080 | 0.0107 | 0.0152 | 0.0198 | 64% |
| Ca–O | 2.437 | 1 | 0.0049 | 0.0055 | 0.0075 | 0.0100 | 0.0142 | 0.0185 | 42% |
| Ca–O | 2.467 | 1 | 0.0063 | 0.0073 | 0.0104 | 0.0143 | 0.0205 | 0.0268 | 45% |
| Ca–O | 2.479 | 1 | 0.0064 | 0.0074 | 0.0107 | 0.0148 | 0.0212 | 0.0278 | 45% |
| Ca–O | 2.505 | 1 | 0.0065 | 0.0078 | 0.0116 | 0.0161 | 0.0231 | 0.0304 | 29% |
| Ca–O | 2.541 | 1 | 0.0069 | 0.0085 | 0.0128 | 0.0179 | 0.0259 | 0.0341 | 22% |
| Ca–O | 2.548 | 1 | 0.0072 | 0.0091 | 0.0140 | 0.0197 | 0.0286 | 0.0377 | 17% |
| Ca–O | 2.681 | 1 | 0.0104 | 0.0156 | 0.0267 | 0.0386 | 0.0569 | 0.0755 | 0% |
| Ti–O | 1.751 | 1 | 0.0022 | 0.0023 | 0.0026 | 0.0031 | 0.0039 | 0.0048 | 74% |
| Ti–O | 1.789 | 1 | 0.0026 | 0.0028 | 0.0034 | 0.0042 | 0.0056 | 0.0071 | 68% |
| Ti–O | 1.801 | 1 | 0.0027 | 0.0029 | 0.0036 | 0.0045 | 0.0060 | 0.0076 | 66% |
| Ti–O | 1.840 | 1 | 0.0028 | 0.0030 | 0.0037 | 0.0046 | 0.0061 | 0.0078 | 66% |
| Ti–O | 1.882 | 1 | 0.0031 | 0.0032 | 0.0039 | 0.0048 | 0.0064 | 0.0081 | 73% |
| Ti–O | 1.895 | 1 | 0.0031 | 0.0033 | 0.0040 | 0.0051 | 0.0069 | 0.0088 | 68% |
| Ti–O | 1.907 | 1 | 0.0031 | 0.0034 | 0.0042 | 0.0053 | 0.0072 | 0.0093 | 70% |
| Ti–O | 1.911 | 1 | 0.0032 | 0.0034 | 0.0042 | 0.0053 | 0.0072 | 0.0092 | 65% |
| Ti–O | 1.919 | 1 | 0.0033 | 0.0035 | 0.0042 | 0.0053 | 0.0071 | 0.0091 | 68% |
| Ti–O | 1.923 | 1 | 0.0033 | 0.0035 | 0.0042 | 0.0053 | 0.0072 | 0.0092 | 68% |
| Ti–O | 1.944 | 1 | 0.0032 | 0.0034 | 0.0041 | 0.0052 | 0.0070 | 0.0089 | 70% |
| Ti–O | 1.945 | 1 | 0.0032 | 0.0034 | 0.0041 | 0.0052 | 0.0071 | 0.0091 | 65% |
| Ti–O | 1.971 | 1 | 0.0035 | 0.0038 | 0.0050 | 0.0064 | 0.0089 | 0.0114 | 64% |
| Ti–O | 1.973 | 1 | 0.0035 | 0.0037 | 0.0045 | 0.0057 | 0.0078 | 0.0099 | 67% |
| Ti–O | 1.984 | 1 | 0.0034 | 0.0037 | 0.0048 | 0.0062 | 0.0086 | 0.0110 | 57% |
| Ti–O | 1.985 | 1 | 0.0033 | 0.0035 | 0.0045 | 0.0057 | 0.0078 | 0.0100 | 61% |
| Ti–O | 1.988 | 1 | 0.0035 | 0.0036 | 0.0044 | 0.0055 | 0.0074 | 0.0094 | 68% |
| Ti–O | 1.991 | 1 | 0.0034 | 0.0037 | 0.0046 | 0.0058 | 0.0079 | 0.0102 | 68% |
| Ti–O | 1.992 | 1 | 0.0036 | 0.0038 | 0.0047 | 0.0060 | 0.0081 | 0.0104 | 65% |
| Ti–O | 2.009 | 1 | 0.0035 | 0.0039 | 0.0051 | 0.0066 | 0.0091 | 0.0117 | 57% |
| Ti–O | 2.056 | 1 | 0.0042 | 0.0047 | 0.0063 | 0.0083 | 0.0116 | 0.0150 | 44% |
| Ti–O | 2.098 | 1 | 0.0045 | 0.0053 | 0.0074 | 0.0100 | 0.0142 | 0.0185 | 33% |
| Ti–O | 2.116 | 1 | 0.0045 | 0.0053 | 0.0075 | 0.0101 | 0.0142 | 0.0186 | 32% |
| Ti–O | 2.119 | 1 | 0.0042 | 0.0047 | 0.0063 | 0.0084 | 0.0117 | 0.0152 | 39% |
| V–O | 1.620 | 1 | 0.0014 | 0.0014 | 0.0015 | 0.0015 | 0.0016 | 0.0018 | 89% |
| V–O | 1.623 | 1 | 0.0015 | 0.0015 | 0.0015 | 0.0016 | 0.0017 | 0.0019 | 90% |
| V–O | 1.625 | 1 | 0.0015 | 0.0015 | 0.0015 | 0.0015 | 0.0016 | 0.0019 | 89% |
| V–O | 1.630 | 1 | 0.0015 | 0.0015 | 0.0015 | 0.0015 | 0.0017 | 0.0019 | 90% |
| V–O | 1.670 | 1 | 0.0017 | 0.0017 | 0.0018 | 0.0019 | 0.0022 | 0.0026 | 88% |
| V–O | 1.677 | 1 | 0.0017 | 0.0017 | 0.0018 | 0.0020 | 0.0023 | 0.0027 | 88% |
| V–O | 1.683 | 1 | 0.0017 | 0.0018 | 0.0018 | 0.0020 | 0.0023 | 0.0027 | 87% |
| V–O | 1.690 | 1 | 0.0017 | 0.0017 | 0.0018 | 0.0019 | 0.0022 | 0.0026 | 83% |
| V–O | 1.692 | 1 | 0.0018 | 0.0019 | 0.0020 | 0.0022 | 0.0026 | 0.0031 | 87% |
| V–O | 1.692 | 1 | 0.0018 | 0.0018 | 0.0020 | 0.0022 | 0.0026 | 0.0030 | 85% |
| V–O | 1.694 | 1 | 0.0018 | 0.0018 | 0.0019 | 0.0021 | 0.0025 | 0.0029 | 82% |
| V–O | 1.695 | 1 | 0.0018 | 0.0019 | 0.0020 | 0.0022 | 0.0026 | 0.0031 | 86% |
| V–O | 1.696 | 1 | 0.0018 | 0.0019 | 0.0020 | 0.0022 | 0.0026 | 0.0032 | 86% |
| V–O | 1.696 | 1 | 0.0018 | 0.0018 | 0.0019 | 0.0021 | 0.0024 | 0.0029 | 83% |
| V–O | 1.704 | 1 | 0.0018 | 0.0018 | 0.0019 | 0.0020 | 0.0024 | 0.0028 | 87% |
| V–O | 1.706 | 1 | 0.0018 | 0.0019 | 0.0020 | 0.0022 | 0.0026 | 0.0031 | 88% |
| V–O | 1.709 | 1 | 0.0018 | 0.0018 | 0.0019 | 0.0021 | 0.0025 | 0.0029 | 86% |
| V–O | 1.711 | 1 | 0.0018 | 0.0018 | 0.0019 | 0.0021 | 0.0024 | 0.0028 | 86% |
| V–O | 1.712 | 1 | 0.0019 | 0.0020 | 0.0021 | 0.0023 | 0.0028 | 0.0034 | 86% |
| V–O | 1.726 | 1 | 0.0019 | 0.0019 | 0.0021 | 0.0023 | 0.0027 | 0.0032 | 83% |
| V–O | 1.738 | 1 | 0.0019 | 0.0020 | 0.0021 | 0.0023 | 0.0028 | 0.0033 | 86% |
| V–O | 1.740 | 1 | 0.0019 | 0.0019 | 0.0020 | 0.0022 | 0.0026 | 0.0030 | 85% |
| V–O | 1.747 | 1 | 0.0019 | 0.0020 | 0.0021 | 0.0023 | 0.0027 | 0.0032 | 84% |
| V–O | 1.748 | 1 | 0.0019 | 0.0020 | 0.0021 | 0.0023 | 0.0027 | 0.0032 | 83% |
| V–O | 1.757 | 1 | 0.0020 | 0.0020 | 0.0021 | 0.0023 | 0.0028 | 0.0033 | 86% |
| V–O | 1.761 | 1 | 0.0020 | 0.0020 | 0.0021 | 0.0023 | 0.0028 | 0.0033 | 86% |
| V–O | 1.766 | 1 | 0.0020 | 0.0020 | 0.0021 | 0.0023 | 0.0028 | 0.0033 | 85% |
| V–O | 1.769 | 1 | 0.0021 | 0.0021 | 0.0022 | 0.0024 | 0.0029 | 0.0035 | 85% |
| V–O | 1.802 | 1 | 0.0022 | 0.0022 | 0.0023 | 0.0026 | 0.0031 | 0.0038 | 81% |
| V–O | 1.807 | 1 | 0.0022 | 0.0022 | 0.0024 | 0.0026 | 0.0032 | 0.0039 | 82% |
| V–O | 1.809 | 1 | 0.0022 | 0.0022 | 0.0024 | 0.0027 | 0.0033 | 0.0040 | 80% |
| V–O | 1.819 | 1 | 0.0023 | 0.0023 | 0.0024 | 0.0027 | 0.0033 | 0.0041 | 81% |

Where a shell is narrow, a measurement sees its thermal σ² and the static variance of its lengths added together. By kind, and split at any gap of over 0.2 Å, these are:

| Pair | Contacts in the primitive cell | Mean length (Å) | Static variance (Å²) | Thermal σ² at 20 K (Å²) | At 300 K | Range of lengths (Å) | Range of σ² at 300 K |
| --- | --- | --- | --- | --- | --- | --- | --- |
| Ca–O | 15 | 2.443 | 0.0086 | 0.0056 | 0.0132 | 2.320 to 2.681 | 0.0070 to 0.0386 |
| Ti–O | 24 | 1.950 | 0.0089 | 0.0034 | 0.0059 | 1.751 to 2.119 | 0.0031 to 0.0101 |
| V–O | 32 | 1.716 | 0.0028 | 0.0018 | 0.0021 | 1.620 to 1.819 | 0.0015 to 0.0027 |

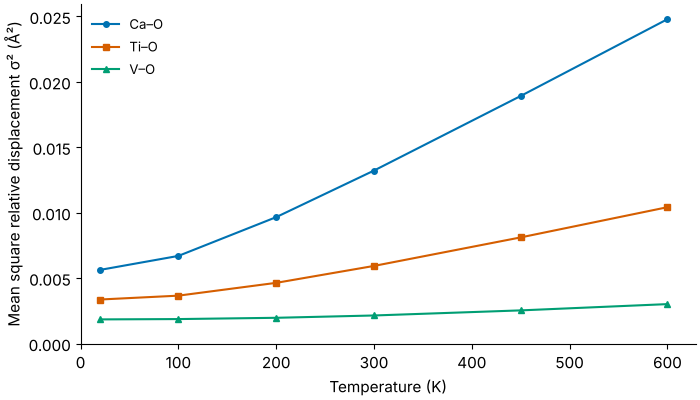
The mean σ² of each kind of near contact in S40. A stiff bond has a small value that rises slowly.

#### Pair distribution

Every pair within 13.5 Å adds a Gaussian of variance σ² at its distance. With ρᵢⱼ(r) the pairs of two elements per Å and per atom, each counted from both of its atoms, ρ the atoms per Å³ and w an element's weight, G(r) = Σ wᵢ·wⱼ·ρᵢⱼ(r)/(⟨w⟩²·r) − 4πr·ρ. Here ρ = 1/14.244. For X-rays w is taken as the atomic number, and for neutrons it is the natural element's scattering length in pymatgen's table. That length is negative for Ti and V, whose pairs with the other elements give negative peaks. At 300 K, in 1/Å²:

| r (Å) | X-rays | neutrons |
| --- | --- | --- |
| 1.20 | −1.06 | −1.06 |
| 1.30 | −1.15 | −1.15 |
| 1.40 | −1.24 | −1.24 |
| 1.50 | −1.31 | −1.32 |
| 1.60 | 0.29 | −1.65 |
| 1.70 | 4.41 | −2.63 |
| 1.80 | 1.97 | −3.23 |
| 1.90 | 0.50 | −4.15 |
| 2.00 | 0.10 | −4.08 |
| 2.10 | −1.06 | −2.80 |
| 2.20 | −1.54 | −1.93 |
| 2.30 | −1.34 | −0.88 |
| 2.40 | −1.19 | −0.32 |
| 2.50 | −1.38 | 0.14 |
| 2.60 | −1.12 | 3.31 |
| 2.70 | −0.51 | 7.91 |
| 2.80 | −0.36 | 9.47 |
| 2.90 | −1.13 | 5.33 |
| 3.00 | −1.76 | 0.81 |
| 3.10 | −1.35 | −0.93 |
| 3.20 | −0.66 | −1.30 |
| 3.30 | −0.07 | −1.22 |
| 3.40 | 1.23 | −1.21 |
| 3.50 | 1.42 | −1.23 |
| 3.60 | 1.15 | −1.18 |
| 3.70 | 0.08 | −1.31 |
| 3.80 | 0.15 | −0.72 |
| 3.90 | 0.16 | −0.21 |
| 4.00 | −0.07 | −1.14 |
| 4.10 | 0.07 | −1.70 |
| 4.20 | 0.49 | −1.94 |
| 4.30 | 0.85 | −1.85 |
| 4.40 | 0.76 | −1.13 |
| 4.50 | 0.67 | −0.50 |
| 4.60 | 0.41 | −0.55 |
| 4.70 | −0.31 | −0.44 |
| 4.80 | −0.29 | 0.15 |
| 4.90 | 0.25 | 0.80 |
| 5.00 | −0.05 | 1.30 |
| 5.10 | −0.43 | 1.73 |
| 5.20 | −0.07 | 2.51 |
| 5.30 | 0.97 | 3.47 |
| 5.40 | 1.22 | 3.34 |
| 5.50 | 0.98 | 1.85 |
| 5.60 | 0.95 | −0.20 |
| 5.70 | 0.39 | −1.77 |
| 5.80 | −0.49 | −2.22 |
| 5.90 | −0.75 | −1.93 |
| 6.00 | −0.53 | −1.43 |
| 6.10 | −0.61 | −0.87 |
| 6.20 | −0.88 | −0.46 |
| 6.30 | −0.82 | −0.35 |
| 6.40 | −0.33 | −0.27 |
| 6.50 | 0.26 | 0.03 |
| 6.60 | 0.36 | 0.42 |
| 6.70 | −0.24 | 0.68 |
| 6.80 | −0.67 | 0.52 |
| 6.90 | −0.58 | 0.11 |
| 7.00 | −0.76 | −0.24 |
| 7.10 | −0.80 | −0.35 |
| 7.20 | −0.61 | −0.36 |
| 7.30 | −0.68 | −0.43 |
| 7.40 | −0.68 | −0.53 |
| 7.50 | −0.58 | −0.68 |
| 7.60 | −0.55 | −0.70 |
| 7.70 | −0.38 | −0.37 |
| 7.80 | 0.18 | 0.32 |
| 7.90 | 0.82 | 1.22 |
| 8.00 | 0.89 | 1.79 |

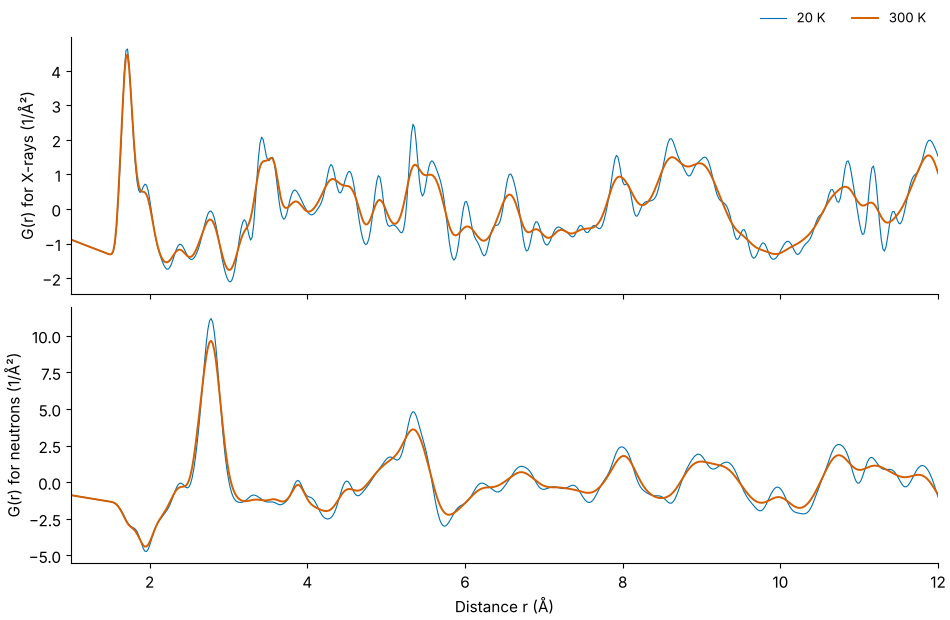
The reduced pair distribution function of S40 at 20 and 300 K, weighted for X-rays and for neutrons. The peaks' widths come from harmonic vibration alone, with no instrument's blur.

#### Kinetic energies and isotopes

An atom's kinetic energy K is half of its share of every mode's energy, and its mean force constant is its mass times its mean square angular frequency. K exceeds the classical 3kT/2 by an amount that, when hot, goes as the force constant over the mass, so among one element's sites the stiffest draws the heavy isotopes most. Modes too soft to count elsewhere are given their classical energy here. For a nominal isotope one unit heavier than the element's mean mass m, whether or not it has one, ln β = (K/kT − 3/2)/(m + 1), to first order in the mass. For the first site below at 300 K that is (54.552/25.852 − 1.5)/(16.00 + 1) = 35.89×10⁻³. Between two phases at equilibrium the difference of their 1000 ln β is the vibrational part of the fractionation, per thousand. In the heaviest elements the nucleus's size matters more.

| Element | Atoms | Nearest neighbour (Å) | K at 20 K (meV) | K at 300 K | K at 600 K | Force constant (N/m) | 1000 ln β at 300 K | At 600 K |
| --- | --- | --- | --- | --- | --- | --- | --- | --- |
| O | 1 | 1.712 | 39.483 | 54.552 | 86.511 | 240 | 35.89 | 10.19 |
| O | 1 | 1.630 | 39.854 | 55.807 | 87.483 | 269 | 38.75 | 11.29 |
| O | 1 | 1.620 | 39.497 | 55.921 | 87.626 | 274 | 39.01 | 11.46 |
| O | 1 | 1.766 | 38.594 | 54.320 | 86.356 | 235 | 35.37 | 10.01 |
| O | 1 | 1.677 | 39.167 | 54.934 | 86.863 | 251 | 36.76 | 10.59 |
| O | 1 | 1.683 | 38.358 | 54.486 | 86.599 | 244 | 35.74 | 10.29 |
| O | 1 | 1.751 | 37.663 | 53.701 | 86.059 | 228 | 33.96 | 9.67 |
| O | 1 | 1.769 | 39.718 | 54.532 | 86.383 | 235 | 35.85 | 10.04 |
| O | 1 | 1.690 | 40.815 | 55.248 | 86.940 | 252 | 37.48 | 10.68 |
| O | 1 | 1.726 | 40.623 | 54.490 | 86.350 | 234 | 35.75 | 10.01 |
| O | 1 | 1.740 | 40.639 | 54.709 | 86.487 | 238 | 36.25 | 10.16 |
| O | 1 | 1.706 | 37.762 | 54.165 | 86.393 | 238 | 35.01 | 10.05 |
| O | 1 | 1.670 | 39.500 | 55.130 | 86.984 | 255 | 37.21 | 10.73 |
| O | 1 | 1.738 | 41.487 | 55.227 | 86.786 | 246 | 37.43 | 10.50 |
| O | 1 | 1.711 | 39.342 | 54.690 | 86.621 | 243 | 36.21 | 10.31 |
| O | 1 | 1.692 | 39.651 | 54.800 | 86.699 | 246 | 36.46 | 10.40 |
| O | 1 | 1.625 | 39.422 | 55.785 | 87.518 | 271 | 38.70 | 11.33 |
| O | 1 | 1.623 | 37.307 | 55.095 | 87.159 | 262 | 37.13 | 10.93 |
| O | 1 | 1.761 | 38.810 | 54.362 | 86.367 | 235 | 35.46 | 10.02 |
| O | 1 | 1.696 | 38.224 | 54.347 | 86.500 | 241 | 35.43 | 10.18 |
| O | 1 | 1.695 | 39.638 | 54.726 | 86.646 | 244 | 36.29 | 10.34 |
| O | 1 | 1.789 | 36.265 | 52.874 | 85.577 | 215 | 32.08 | 9.13 |
| O | 1 | 1.757 | 38.686 | 54.352 | 86.374 | 236 | 35.44 | 10.03 |
| O | 1 | 1.696 | 40.739 | 55.020 | 86.767 | 247 | 36.96 | 10.48 |
| O | 1 | 1.694 | 40.832 | 55.024 | 86.766 | 246 | 36.97 | 10.48 |
| O | 1 | 1.704 | 39.885 | 54.924 | 86.755 | 247 | 36.74 | 10.47 |
| O | 1 | 1.748 | 39.963 | 54.234 | 86.206 | 230 | 35.17 | 9.84 |
| O | 1 | 1.692 | 38.071 | 54.291 | 86.479 | 241 | 35.30 | 10.15 |
| O | 1 | 1.709 | 39.572 | 54.768 | 86.665 | 244 | 36.38 | 10.36 |
| O | 1 | 1.747 | 40.070 | 54.221 | 86.187 | 229 | 35.14 | 9.82 |
| Ca | 1 | 2.320 | 19.007 | 42.459 | 79.454 | 122 | 3.47 | 0.89 |
| Ca | 1 | 2.361 | 18.969 | 42.264 | 79.348 | 115 | 3.28 | 0.84 |
| Ti | 1 | 1.751 | 27.723 | 46.991 | 81.982 | 346 | 6.50 | 1.75 |
| Ti | 1 | 1.840 | 25.925 | 46.179 | 81.527 | 310 | 5.86 | 1.57 |
| Ti | 1 | 1.789 | 26.958 | 46.631 | 81.772 | 329 | 6.22 | 1.67 |
| Ti | 1 | 1.801 | 26.523 | 46.424 | 81.659 | 320 | 6.05 | 1.62 |
| V | 1 | 1.623 | 37.850 | 54.432 | 86.483 | 763 | 11.66 | 3.32 |
| V | 1 | 1.670 | 38.888 | 54.772 | 86.622 | 772 | 11.91 | 3.38 |
| V | 1 | 1.625 | 38.206 | 54.562 | 86.559 | 769 | 11.75 | 3.35 |
| V | 1 | 1.677 | 38.838 | 54.643 | 86.525 | 762 | 11.82 | 3.34 |
| V | 1 | 1.620 | 37.975 | 54.429 | 86.489 | 763 | 11.66 | 3.33 |
| V | 1 | 1.692 | 38.850 | 54.659 | 86.536 | 763 | 11.83 | 3.34 |
| V | 1 | 1.630 | 37.994 | 54.433 | 86.478 | 762 | 11.66 | 3.32 |
| V | 1 | 1.694 | 38.657 | 54.554 | 86.471 | 758 | 11.75 | 3.32 |

### Limits

As a test, six supercells were drawn from the harmonic phonons' own distribution of displacements, with zero-point motion. This is the rms force that the harmonic constants miss in them, as a share of the whole, at the first of 100, 300 and 600 K where it passes 40%. The test's supercell is smaller than the phonons', and has harmonic constants of its own. A large share need not shift an element's mean frequency much.

| T (K) | All atoms of S40 | O | Ca | Ti | V |
| --- | --- | --- | --- | --- | --- |
| 600 | 38% | 38% | 48% | 52% | 32% |

The motion is harmonic, so the peaks are symmetric. These values have no error bar of their own. With the force constants interpolated between the supercell's own wave vectors, S40 has imaginary modes down to 0.48i THz, which are left out of any sum that meets them. At q = (−3/22, 1/22, −4/11) in the conventional cell's reciprocal axes, interpolation gives 0.48i THz, and a supercell that holds that wave vector gives 0.99 THz. So that mode is an artefact of the interpolation. False softness tends to overstate the atoms' thermal motion, and makes other values that hang on the lowest modes less sure. For Ti in S40 52% of the rms force isn't harmonic at 600 K, so that element's motion is rough from there. No separate long-range electric term is added to the phonons, so the splitting of longitudinal from transverse optical modes is missing at Γ and rough near it.

## Optical properties of CaTi2V4O15 in polymorph S40

It is one ordered structure, in space group P1.

#### Set-up

The cell has 44 atoms, and these vectors in Å, which fix the axes x, y and z and all fractional coordinates: a₁ = (5.3136, 0.0088, 0.0111); a₂ = (-2.4359, 7.5304, -0.0196); a₃ = (-2.1111, -2.2599, 15.4985). The ground state is that of r²SCAN+rVV10 in VASP, at 600 eV on a 4×3×1 mesh, with 352 valence electrons.

```
       N       E                     dE             d eps       ncg     rms          rms(c)
DAV:   1    -0.508955868722E+03   -0.50896E+03   -0.91059E+00  5560   0.227E+01    0.400E+00
DAV:   2    -0.508911871217E+03    0.43998E-01   -0.19864E+00  5688   0.203E+01    0.363E+00
DAV:   3    -0.508739488483E+03    0.17238E+00   -0.49787E-01  5408   0.114E+01    0.122E+00
DAV:   4    -0.508749496926E+03   -0.10008E-01   -0.13788E-01  5896   0.265E+00    0.839E-01
DAV:   5    -0.508749712618E+03   -0.21569E-03   -0.28731E-02  6040   0.146E+00    0.634E-01
DAV:   6    -0.508750624741E+03   -0.91212E-03   -0.11945E-02  5736   0.938E-01    0.299E-01
DAV:   7    -0.508750380226E+03    0.24451E-03   -0.52050E-03  5664   0.842E-01    0.152E-01
DAV:   8    -0.508750232992E+03    0.14723E-03   -0.18295E-03  5456   0.409E-01    0.624E-02
DAV:   9    -0.508750266105E+03   -0.33113E-04   -0.57667E-04  4848   0.156E-01    0.420E-02
DAV:  10    -0.508750276014E+03   -0.99088E-05   -0.16328E-04  3552   0.848E-02    0.284E-02
DAV:  11    -0.508750273892E+03    0.21223E-05   -0.62309E-05  2888   0.613E-02
   1 F= -.50875027E+03 E0= -.50875027E+03  d E =-.220562E-14
```

Its density was then held while many empty bands were found on other meshes. ε₂ is the sum of the squared dipoles of all the vertical transitions at each energy, integrated by tetrahedra, and ε₁ follows from it by the Kramers–Kronig relation. This treats electrons and holes as independent, so it has no excitons, no local fields and no transitions that need a phonon. These are the optical run's main settings.

```
ENCUT = 600
NBANDS = 357
ISMEAR = -5
SIGMA = 0.03
METAGGA = R2SCAN
LUSE_VDW = True
BPARAM = 11.95
CPARAM = 0.0093
ICHARG = 11
LOPTICS = True
OMEGAMAX = 120
NEDOS = 12001
CSHIFT = 1e-06
```

#### Convergence

On the 3×2×2 mesh VASP's real part begins with the static tensor:

```
  frequency dependent      REAL DIELECTRIC FUNCTION (independent particle, no local field effects) density-density
     E(ev)        X           Y           Z          XY          YZ          ZX
    0.000000    5.004626    4.866947    4.793139    0.001554   -0.054103   -0.016181
```

On the 4×3×2 mesh VASP's real part begins with the static tensor:

```
  frequency dependent      REAL DIELECTRIC FUNCTION (independent particle, no local field effects) density-density
     E(ev)        X           Y           Z          XY          YZ          ZX
    0.000000    4.993973    4.861788    4.790866    0.001231   -0.053349   -0.017155
```

| Mesh | Distinct points | Bands | Complete to (eV) | Least direct gap (eV) | ε₁(0) along x | Along y | Along z | Mean |
| --- | --- | --- | --- | --- | --- | --- | --- | --- |
| 3×2×2 | 8 | 360 | 23.79 | 2.832 | 5.005 | 4.867 | 4.793 | 4.888 |
| 4×3×2 | 14 | 368 | 24.46 | 2.832 | 4.994 | 4.862 | 4.791 | 4.882 |

A run is complete up to its top band's lowest level, measured from the valence top. VASP rounds the number of bands up to suit its processors, so two meshes can have unlike numbers. The finer mesh is the one used from here on. As a check, the static limit was also summed directly from the dipoles at the mesh's points, as ε = 1 + (8π e²/V) Σ w r²/ΔE, where r² is the squared dipole as a mean over x, y and z, with e² = 14.400 eV Å, V = 620.49 Å³ and w each point's weight with its spins. That gives 4.880, against 4.882 from VASP. Up to 21 eV, where both runs are complete, this sum is 4.701 on the coarser mesh and 4.695 on the finer. The table shows how this sum and the oscillator strengths build up with the transitions' energy.

| Up to (eV) | ε₁(0) so far | Electrons' worth of strength |
| --- | --- | --- |
| 3 | 1.002 | 0.01 |
| 4 | 1.506 | 3.01 |
| 5 | 2.559 | 12.52 |
| 6 | 3.104 | 19.81 |
| 7 | 3.455 | 26.46 |
| 8 | 3.799 | 35.17 |
| 9 | 4.066 | 43.81 |
| 10 | 4.220 | 50.03 |
| 12 | 4.380 | 58.44 |
| 14 | 4.465 | 64.92 |
| 16 | 4.540 | 72.45 |
| 18 | 4.605 | 80.95 |
| 20 | 4.663 | 90.30 |
| 22 | 4.725 | 102.69 |
| 24 | 4.771 | 113.53 |
| 26 | 4.799 | 121.29 |
| 28 | 4.816 | 126.92 |
| 30 | 4.831 | 132.36 |
| all | 4.880 | 170.05 |

A complete set of bands would give about the cell's 352 electrons, so 182 are missing, all in transitions above 24.46 eV. One electron's strength at the energy ΔE adds (4π e² ħ²/mV)/ΔE² = 2.22 eV²/ΔE² to the static permittivity. So the permittivity here is too low, by at most 182 × 2.22/24.46² = 0.68, and by less as far as those transitions lie higher.

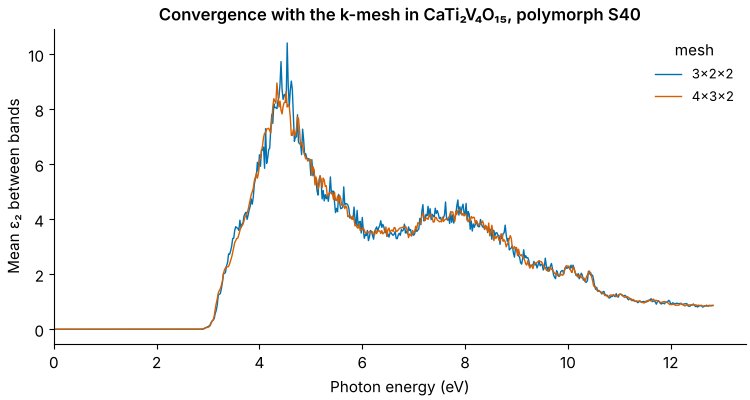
The mean ε₂ of transitions between bands on each k-mesh, as calculated, with no shift and no further smoothing.

#### The gap

The band edges were sought on the finer mesh and in a further run at the held density, at Γ and at the band edges' own points. These are VASP's levels in eV round the gap, where the edges and the least direct gap lie.

```
 k-point     2 :       0.0000    0.3333    0.5000
  band No.  band energies     occupation
    175       0.9079      2.00000
    176       1.0450      2.00000
    177       3.8930      0.00000
    178       3.9711      0.00000
 k-point     1 :       0.0000    0.0000    0.5000
  band No.  band energies     occupation
    175       0.8872      2.00000
    176       0.9711      2.00000
    177       3.8032      0.00000
    178       3.8926      0.00000
```

So r²SCAN+rVV10 has the valence top at (0, 0.333, 0.5) and the conduction bottom at (0, 0, 0.5), and its gap is 3.8032 − 1.0450 = 2.758 eV. The least direct gap is 2.832 eV, at (0, 0, 0.5).

A semilocal functional tends to make gaps too narrow, so the levels were calculated again in the hybrid HSE06. A gap needs fewer k-points than a spectrum does. It was run at 500 eV on a 3×2×1 mesh, with the band edges' own points added at no weight where the mesh lacks them. r²SCAN was run first with the same settings and no rVV10, to give the starting orbitals and a gap to compare with.

```
 k-point     3 :       0.0000    0.5000    0.0000
  band No.  band energies     occupation
    175       0.9597      2.00000
    176       1.0599      2.00000
    177       3.9417      0.00000
    178       3.9675      0.00000
 k-point     1 :       0.0000    0.0000    0.0000
  band No.  band energies     occupation
    175       0.8896      2.00000
    176       0.9812      2.00000
    177       3.8178      0.00000
    178       3.9058      0.00000
 k-point     6 :       0.0000    0.0000    0.5000
  band No.  band energies     occupation
    175       0.8999      2.00000
    176       0.9839      2.00000
    177       3.8179      0.00000
    178       3.9058      0.00000
```

Its gap is 3.8178 − 1.0599 = 2.758 eV, and its least direct gap among these few points 2.834 eV. The hybrid then took these settings and cycles.

```
ENCUT = 500
NBANDS = 216
GGA = PE
LHFCALC = True
HFSCREEN = 0.20787
PRECFOCK = Fast
```

```
       N       E                     dE             d eps       ncg     rms          rms(c)
DAV:   1    -0.495377175511E+03   -0.49538E+03   -0.80863E+00  4848   0.309E+01    0.481E+00
DAV:   2    -0.495031705496E+03    0.34547E+00   -0.89305E-01  4992   0.106E+01    0.254E+00
DAV:   3    -0.495006495484E+03    0.25210E-01   -0.49690E-01  5024   0.629E+00    0.249E+00
DAV:   4    -0.495000803132E+03    0.56924E-02   -0.89359E-02  5040   0.288E+00    0.185E+00
DAV:   5    -0.494991536678E+03    0.92665E-02   -0.34969E-02  4200   0.133E+00    0.122E+00
DAV:   6    -0.494991967471E+03   -0.43079E-03   -0.12285E-02  3784   0.822E-01    0.856E-01
DAV:   7    -0.494990795339E+03    0.11721E-02   -0.13528E-03  2064   0.555E-01    0.635E-01
DAV:   8    -0.494990571287E+03    0.22405E-03   -0.12555E-03  2016   0.394E-01
   1 F= -.49499057E+03 E0= -.49499057E+03  d E =-.412518E-17
```

These are its levels at every point that was run.

```
 k-point     1 :       0.0000    0.0000    0.0000
  band No.  band energies     occupation
    175       0.2284      2.00000
    176       0.3204      2.00000
    177       4.2654      0.00000
    178       4.3756      0.00000
 k-point     2 :       0.3333    0.0000    0.0000
  band No.  band energies     occupation
    175       0.1052      2.00000
    176       0.2255      2.00000
    177       4.3702      0.00000
    178       4.5742      0.00000
 k-point     3 :       0.0000    0.5000    0.0000
  band No.  band energies     occupation
    175       0.3083      2.00000
    176       0.4045      2.00000
    177       4.4184      0.00000
    178       4.4390      0.00000
 k-point     4 :       0.3333    0.5000    0.0000
  band No.  band energies     occupation
    175       0.1802      2.00000
    176       0.2996      2.00000
    177       4.5362      0.00000
    178       4.6035      0.00000
 k-point     5 :       0.0000    0.3333    0.5000
  band No.  band energies     occupation
    175       0.2698      2.00000
    176       0.4024      2.00000
    177       4.3740      0.00000
    178       4.4567      0.00000
 k-point     6 :       0.0000    0.0000    0.5000
  band No.  band energies     occupation
    175       0.2379      2.00000
    176       0.3230      2.00000
    177       4.2651      0.00000
    178       4.3752      0.00000
```

The valence top lies at (0, 0.5, 0) and the conduction bottom at (0, 0, 0.5), so the gap is 4.2651 − 0.4045 = 3.861 eV. Among these points the least direct gap is 3.942 eV, at (0, 0, 0.5). At the same settings the hybrid thus changes the gap by +1.103 eV. Those settings, with no rVV10, a lower cutoff and fewer points, take the gap from r²SCAN+rVV10's 2.758 to 2.758 eV, which no error bar here covers. Against the gap of the spectrum's own bands, HSE06's lies 3.8606 − 2.7582 = 1.1024 eV higher. Moving all their empty levels up by that puts their least direct gap at 2.832 + 1.102 = 3.93 eV.

For an error bar both were run again on a 2×2×1 mesh. First r²SCAN, then HSE06:

```
 k-point     3 :       0.0000    0.5000    0.0000
  band No.  band energies     occupation
    175       0.9616      2.00000
    176       1.0609      2.00000
    177       3.9403      0.00000
    178       3.9661      0.00000
 k-point     1 :       0.0000    0.0000    0.0000
  band No.  band energies     occupation
    175       0.8930      2.00000
    176       0.9832      2.00000
    177       3.8155      0.00000
    178       3.9044      0.00000
```

```
 k-point     3 :       0.0000    0.5000    0.0000
  band No.  band energies     occupation
    175       0.3083      2.00000
    176       0.4036      2.00000
    177       4.4241      0.00000
    178       4.4446      0.00000
 k-point     6 :       0.0000    0.0000    0.5000
  band No.  band energies     occupation
    175       0.2345      2.00000
    176       0.3196      2.00000
    177       4.2639      0.00000
    178       4.3805      0.00000
```

Here the gaps are 3.8155 − 1.0609 = 2.755 eV and 4.2639 − 0.4036 = 3.860 eV, so the hybrid's change is +1.106 eV. HSE06's gaps on the two meshes differ by |3.8606 − 3.8603| = 0.0003 eV.

Spin–orbit coupling was left out, since no p, d or f shell of arsenic or a heavier element makes up 5% of either band edge.

#### Which transitions are allowed

A transition's oscillator strength along an axis is f = ΔE |r|² / (ħ²/2m), with r the dipole between its two states, read from VASP's file WAVEDER. It is added up over degenerate levels, for one spin. ħ²/2m is 3.810 eV Å². Here and below, physical constants are CODATA's. V1 is the highest filled band and C1 the lowest empty one. Here a transition counts as allowed if f reaches 0.05 along some axis, as forbidden if it stays under 0.001, and as weak in between. These are the lowest at the points of the further run, among those from at most the 11 highest filled bands to at most the 7 lowest empty ones, with r²SCAN+rVV10's own energies.

At (0, 0, 0.5):

| ΔE (eV) | From | To | r² along x, y, z (Å²) | f along x | f along y | f along z | Kind |
| --- | --- | --- | --- | --- | --- | --- | --- |
| 2.832 | V1 (O p 97%) | C1 (V d 48% and Ti d 44%) | 0.0005, 0.0019, 0.0091 | 0.0003 | 0.0014 | 0.0067 | weak |
| 2.916 | V2 (O p 96%) | C1 (V d 48% and Ti d 44%) | 0.0004, 0.0001, 0.0055 | 0.0003 | 0.0001 | 0.0042 | weak |
| 2.921 | V1 (O p 97%) | C2 (V d 53% and Ti d 37%) | 0.0000, 0.0002, 0.0042 | 0.0000 | 0.0001 | 0.0033 | weak |
| 2.972 | V1 (O p 97%) | C3 (V d 52% and Ti d 39%) | 0.0152, 0.0000, 0.0020 | 0.0119 | 0.0000 | 0.0016 | weak |
| 2.980 | V3 (O p 95%) | C1 (V d 48% and Ti d 44%) | 0.0003, 0.0158, 0.0093 | 0.0002 | 0.0124 | 0.0073 | weak |
| 3.005 | V2 (O p 96%) | C2 (V d 53% and Ti d 37%) | 0.0302, 0.0015, 0.0049 | 0.0238 | 0.0012 | 0.0039 | weak |
| 3.015 | V1 (O p 97%) | C4 (V d 48% and Ti d 42%) | 0.0002, 0.0000, 0.0001 | 0.0001 | 0.0000 | 0.0001 | forbidden |
| 3.029 | V4 (O p 96%) | C1 (V d 48% and Ti d 44%) | 0.0010, 0.0722, 0.0032 | 0.0008 | 0.0574 | 0.0026 | allowed |
| 3.039 | V1 (O p 97%) | C5 (V d 51% and Ti d 39%) | 0.0018, 0.0023, 0.0094 | 0.0014 | 0.0018 | 0.0075 | weak |
| 3.055 | V2 (O p 96%) | C3 (V d 52% and Ti d 39%) | 0.0110, 0.1291, 0.0294 | 0.0088 | 0.1035 | 0.0236 | allowed |
| 3.066 | V5 (O p 96%) | C1 (V d 48% and Ti d 44%) | 0.0003, 0.0018, 0.0006 | 0.0002 | 0.0014 | 0.0005 | weak |
| 3.070 | V3 (O p 95%) | C2 (V d 53% and Ti d 37%) | 0.0031, 0.0007, 0.0001 | 0.0025 | 0.0006 | 0.0001 | weak |

At (0, 0.333, 0.5):

| ΔE (eV) | From | To | r² along x, y, z (Å²) | f along x | f along y | f along z | Kind |
| --- | --- | --- | --- | --- | --- | --- | --- |
| 2.848 | V1 (O p 97%) | C1 (V d 52% and Ti d 38%) | 0.0017, 0.0006, 0.0008 | 0.0013 | 0.0005 | 0.0006 | weak |
| 2.926 | V1 (O p 97%) | C2 (V d 51% and Ti d 40%) | 0.0018, 0.0157, 0.0009 | 0.0014 | 0.0120 | 0.0007 | weak |
| 2.931 | V1 (O p 97%) | C3 (V d 50% and Ti d 40%) | 0.0002, 0.0044, 0.0002 | 0.0002 | 0.0034 | 0.0002 | weak |
| 2.985 | V2 (O p 97%) | C1 (V d 52% and Ti d 38%) | 0.0011, 0.0001, 0.0028 | 0.0009 | 0.0001 | 0.0022 | weak |
| 3.024 | V1 (O p 97%) | C4 (V d 49% and Ti d 39%) | 0.0010, 0.0007, 0.0000 | 0.0008 | 0.0006 | 0.0000 | forbidden |
| 3.039 | V3 (O p 96%) | C1 (V d 52% and Ti d 38%) | 0.0018, 0.0027, 0.0006 | 0.0014 | 0.0021 | 0.0005 | weak |
| 3.060 | V1 (O p 97%) | C5 (V d 52% and Ti d 38%) | 0.0114, 0.0043, 0.0017 | 0.0092 | 0.0034 | 0.0013 | weak |
| 3.063 | V2 (O p 97%) | C2 (V d 51% and Ti d 40%) | 0.0063, 0.0006, 0.0008 | 0.0051 | 0.0005 | 0.0006 | weak |
| 3.068 | V2 (O p 97%) | C3 (V d 50% and Ti d 40%) | 0.0187, 0.0033, 0.0008 | 0.0150 | 0.0027 | 0.0006 | weak |
| 3.117 | V3 (O p 96%) | C2 (V d 51% and Ti d 40%) | 0.0889, 0.0091, 0.0125 | 0.0728 | 0.0075 | 0.0103 | allowed |
| 3.120 | V4 (O p 95%) | C1 (V d 52% and Ti d 38%) | 0.0033, 0.0011, 0.0059 | 0.0027 | 0.0009 | 0.0048 | weak |
| 3.122 | V3 (O p 96%) | C3 (V d 50% and Ti d 40%) | 0.0824, 0.0061, 0.0088 | 0.0675 | 0.0050 | 0.0072 | allowed |

At Γ:

| ΔE (eV) | From | To | r² along x, y, z (Å²) | f along x | f along y | f along z | Kind |
| --- | --- | --- | --- | --- | --- | --- | --- |
| 2.835 | V1 (O p 96%) | C1 (V d 48% and Ti d 44%) | 0.0002, 0.0000, 0.0000 | 0.0001 | 0.0000 | 0.0000 | forbidden |
| 2.924 | V1 (O p 96%) | C2 (V d 53% and Ti d 37%) | 0.0024, 0.0000, 0.0001 | 0.0019 | 0.0000 | 0.0001 | weak |
| 2.927 | V2 (O p 97%) | C1 (V d 48% and Ti d 44%) | 0.0000, 0.0437, 0.0229 | 0.0000 | 0.0336 | 0.0176 | weak |
| 2.978 | V1 (O p 96%) | C3 (V d 52% and Ti d 39%) | 0.0149, 0.0000, 0.0028 | 0.0117 | 0.0000 | 0.0022 | weak |
| 2.981 | V3 (O p 95%) | C1 (V d 48% and Ti d 44%) | 0.0001, 0.0003, 0.0012 | 0.0001 | 0.0003 | 0.0010 | forbidden |
| 3.007 | V1 (O p 96%) | C4 (V d 49% and Ti d 42%) | 0.0000, 0.0007, 0.0007 | 0.0000 | 0.0006 | 0.0005 | forbidden |
| 3.016 | V2 (O p 97%) | C2 (V d 53% and Ti d 37%) | 0.0000, 0.0010, 0.0027 | 0.0000 | 0.0008 | 0.0022 | weak |
| 3.034 | V4 (O p 96%) | C1 (V d 48% and Ti d 44%) | 0.0018, 0.0382, 0.0004 | 0.0015 | 0.0305 | 0.0003 | weak |
| 3.048 | V1 (O p 96%) | C5 (V d 51% and Ti d 40%) | 0.0044, 0.0021, 0.0073 | 0.0035 | 0.0017 | 0.0058 | weak |
| 3.049 | V5 (O p 96%) | C1 (V d 48% and Ti d 44%) | 0.0003, 0.0181, 0.0004 | 0.0003 | 0.0145 | 0.0003 | weak |
| 3.070 | V2 (O p 97%) | C3 (V d 52% and Ti d 39%) | 0.0145, 0.1740, 0.0253 | 0.0117 | 0.1402 | 0.0204 | allowed |
| 3.070 | V3 (O p 95%) | C2 (V d 53% and Ti d 37%) | 0.0220, 0.0001, 0.0023 | 0.0177 | 0.0001 | 0.0018 | weak |

The lowest transition, at (0, 0, 0.5), goes from O p 97% to V d 48% and Ti d 44%. It is weak, with f = 0.007 along z. The lowest allowed one at the points listed lies 0.197 eV higher, at (0, 0, 0.5).

#### The spectrum

These are rows of VASP's imaginary part, every 0.1 eV and then every 0.5, on the 4×3×2 mesh, from just under the gap, before any shift.

```
  frequency dependent IMAGINARY DIELECTRIC FUNCTION (independent particle, no local field effects) density-density
     E(ev)      X         Y         Z        XY        YZ        ZX
    2.600000    0.000000    0.000000    0.000000    0.000000    0.000000    0.000000
    2.700000    0.000000    0.000000    0.000000    0.000000    0.000000    0.000000
    2.800000    0.000000    0.000000    0.000000    0.000000    0.000000    0.000000
    2.900000    0.002984    0.005806    0.008565   -0.001619    0.004189   -0.000779
    3.000000    0.054713    0.109624    0.053335    0.003870    0.031261    0.007677
    3.100000    0.291618    0.552077    0.177990   -0.030230    0.169310   -0.034681
    3.200000    1.690450    1.858395    0.435650    0.082239    0.451319   -0.072890
    3.300000    3.257347    1.835883    1.033639   -0.028480    0.535831    0.074207
    3.400000    2.999566    2.382744    1.441825    0.074904    0.374069   -0.071207
    3.500000    4.132472    2.781154    1.976381    0.176456    0.367527   -0.345198
    3.600000    4.798165    3.132915    2.417790    0.061527    0.241177   -0.312954
    3.700000    4.903226    4.017572    2.960823   -0.264595    0.353350   -0.134501
    3.800000    5.457383    4.790981    3.318508   -0.354261    0.041577    0.125475
    3.900000    7.134972    5.327656    3.774442   -0.886699   -0.353348    0.167057
    4.000000    8.129819    6.174398    4.044215   -0.214154   -1.046415   -0.614691
    4.100000   10.482565    6.413233    4.301513   -0.115314   -0.974941   -1.139137
    4.200000    9.675733    7.114388    4.494522   -0.171210   -0.771715   -0.907285
    4.300000    9.757513    8.097466    7.140682   -0.567716   -1.034104   -0.776024
    4.400000    8.916028    9.547101    6.970312    0.699472   -1.130855   -0.667426
    4.500000    8.524849    8.043898    8.533513    0.192585   -0.299888   -0.279673
    4.600000    6.979383    7.822189    8.402015    0.123175    0.491089   -0.261882
    4.700000    5.639384    7.130921    8.130292    0.255984   -0.187174    0.318339
    4.800000    6.075281    6.224453    7.663823    0.173063    0.087222   -0.031133
    4.900000    5.449020    6.224863    7.047105    0.020062   -0.156232    0.366506
    5.000000    5.210215    6.154855    7.129343   -0.072321   -0.801206    0.431354
    5.100000    4.499440    6.340295    5.829440    0.087088   -0.319547    0.129419
    5.200000    4.642306    5.427246    6.157154    0.177055    0.143413    0.309458
    5.300000    4.510494    5.507244    5.725311    0.146738    0.132972    0.138468
    5.400000    4.385891    4.631378    5.820052    0.097323    0.339139    0.521610
    5.500000    4.149796    4.485723    5.220115    0.102881    0.261047    0.364339
    5.600000    4.206003    4.591006    4.761154    0.268074    0.073319    0.314927
    5.700000    3.881844    4.979667    4.448906    0.170542   -0.047634    0.361627
    5.800000    3.471054    4.368254    4.208851    0.266058    0.060548    0.523460
    5.900000    3.086391    4.582834    3.464191    0.324278   -0.197369    0.137817
    6.000000    3.188271    4.202379    3.456333    0.252946   -0.219700    0.010051
    6.100000    3.074760    3.894919    3.632987    0.128416   -0.082111    0.111178
    6.200000    3.374628    3.693103    3.631906    0.095096   -0.109907    0.470290
    6.300000    3.169786    3.749370    3.880098    0.077775   -0.120376    0.216504
    6.400000    3.232850    3.368548    3.733565    0.169668   -0.150919    0.152872
    6.500000    3.389872    3.652027    4.131392   -0.006369   -0.308543   -0.174432
    6.600000    3.398292    3.256427    3.780298   -0.051077   -0.206853   -0.259334
    6.700000    3.562486    3.080805    4.025521    0.001122   -0.150964    0.040675
    6.800000    3.419915    3.164678    4.249311   -0.060145   -0.378628    0.019628
    6.900000    3.012086    2.940125    3.874788   -0.163809   -0.100228    0.009654
    7.000000    3.474194    3.185632    3.897355   -0.002181   -0.078716    0.389617
    7.100000    3.690505    3.499128    4.330061   -0.108042    0.003673    0.189037
    7.200000    3.875810    3.629260    4.824321    0.107083    0.058165    0.135711
    7.300000    3.790142    4.140888    4.449351    0.120805   -0.014952    0.167525
    7.400000    3.472212    3.716700    4.417361    0.371271   -0.058323   -0.043915
    7.500000    3.418037    3.669429    4.563754    0.045665   -0.059201   -0.003695
    7.600000    3.641859    3.752650    4.613047    0.249810   -0.069553    0.020358
    7.700000    3.759630    3.764310    4.664888   -0.040555   -0.195051    0.103053
    7.800000    3.318084    3.736472    4.513115    0.085120   -0.303757    0.309134
    7.900000    3.714846    4.169194    4.985408    0.063021   -0.371441    0.027400
    8.000000    4.287963    3.676261    4.642567    0.072616   -0.059581   -0.010107
    8.100000    3.846727    3.151053    4.472218    0.019242    0.248004    0.224343
    8.200000    3.616978    3.094237    4.679653    0.191654    0.088380    0.201951
    8.300000    4.142361    3.017907    4.440286   -0.273296    0.091179    0.058458
    8.400000    4.138298    3.284766    4.211755   -0.182268    0.297395   -0.225779
    8.500000    3.687170    3.028090    3.711898   -0.088526    0.014992    0.030613
    8.600000    3.133979    3.222221    3.534594   -0.126066   -0.105663   -0.134384
    8.700000    3.195290    3.532003    3.660044   -0.058586   -0.085246   -0.115984
    8.800000    2.763115    3.091086    3.008077   -0.090572   -0.331003   -0.419379
    8.900000    3.400694    3.492028    2.981940   -0.190175   -0.404133   -0.524914
    9.000000    2.785321    3.084134    3.456236    0.100398    0.065976    0.144124
    9.100000    2.767964    2.523866    2.980112   -0.106875   -0.024904   -0.023310
    9.200000    2.098791    2.430165    2.397302    0.081472   -0.019160    0.129852
    9.300000    2.199067    2.281978    2.521079    0.074806   -0.251955    0.301026
    9.400000    2.016072    2.518884    2.644199    0.111182   -0.633481    0.079790
    9.500000    2.236702    2.626814    2.358628    0.094005   -0.464527    0.106132
    9.600000    2.142910    2.351614    1.977000    0.033243   -0.343887    0.163286
    9.700000    2.113495    2.343493    2.051945   -0.100558   -0.349101   -0.017122
    9.800000    1.887659    2.047320    2.010960    0.014184   -0.174760    0.079728
    9.900000    1.887823    1.942249    2.089880    0.085844   -0.076700    0.038617
   10.000000    2.036024    2.310234    2.501062   -0.000480    0.064505   -0.048486
   10.100000    2.266755    2.054749    2.664075   -0.170351    0.251172   -0.036164
   10.200000    1.901384    1.698868    2.077731    0.037566   -0.067480   -0.193065
   10.300000    1.631072    1.663008    2.193062    0.179880    0.039912   -0.001452
   10.400000    1.887770    1.742559    2.789610    0.035217    0.325001    0.049562
   10.500000    1.425588    1.328729    1.916430    0.025791    0.069797    0.010715
   10.600000    1.298046    1.255245    1.601871   -0.006448    0.021610   -0.068133
   10.700000    1.336148    1.148869    1.458095   -0.094380    0.062595   -0.024435
   10.800000    1.164096    1.075033    1.338547   -0.046565   -0.011593    0.004700
   10.900000    1.182406    1.081746    1.506213    0.026136   -0.051003    0.030063
   11.000000    1.174417    1.065386    1.598001   -0.052482   -0.005403    0.058305
   11.100000    1.128652    1.007201    1.295888   -0.069898    0.048554    0.056358
   11.200000    1.166307    0.993850    1.230508   -0.033905    0.049347    0.001611
   11.300000    1.039599    0.876697    1.110074   -0.008608    0.083852    0.069929
   11.400000    1.085400    0.949096    1.043583   -0.054455    0.122569    0.089369
   11.500000    1.014883    0.956550    0.958362   -0.032135    0.063085    0.053743
   11.600000    0.990099    1.111501    1.017640   -0.053446    0.074733    0.053357
   11.700000    1.004310    1.099535    1.007262   -0.052531    0.072851    0.089008
   11.800000    0.902231    1.109239    0.942196   -0.045282    0.023393    0.019423
   11.900000    0.887163    1.076386    0.992456   -0.050225   -0.002727    0.007116
   12.000000    0.840018    1.019475    0.893197    0.014533   -0.002319    0.011296
   12.100000    0.768695    0.939673    0.887544   -0.024177   -0.056490    0.024900
   12.200000    0.855654    0.981337    1.035308   -0.012753   -0.078788    0.000623
   12.300000    0.781670    0.852815    0.972687   -0.019194   -0.089758    0.012363
   12.400000    0.795870    0.896091    0.944068    0.010272   -0.102927   -0.031691
   12.500000    0.791594    0.888631    0.950621    0.025788   -0.089875   -0.008286
   12.600000    0.756687    0.865230    0.937021    0.009514   -0.075503    0.023920
   12.700000    0.787429    0.821430    0.907861    0.006009   -0.068782    0.018916
   12.800000    0.799406    0.884550    0.915751   -0.001384   -0.105151   -0.016824
   13.000000    0.758520    0.816702    0.847967    0.011361   -0.045302   -0.008187
   13.500000    0.832325    0.908107    0.867899   -0.019709   -0.009868    0.013352
   14.000000    0.960817    0.964353    0.933626    0.025890   -0.004715   -0.018928
   14.500000    0.852274    0.960745    0.918018   -0.002113   -0.018999   -0.029766
   15.000000    0.861807    0.919732    0.894537   -0.016837    0.006896   -0.026508
   15.500000    0.878897    0.863150    0.794742   -0.020845   -0.009050   -0.055154
   16.000000    0.869983    0.871296    0.797357   -0.027214    0.059774   -0.073255
   16.500000    0.901341    0.844105    0.800520   -0.022024    0.011444   -0.053463
   17.000000    0.894854    0.831031    0.809782   -0.024056    0.031565   -0.018742
   17.500000    0.906837    0.919228    0.907842   -0.000877    0.025031    0.001852
   18.000000    0.815192    0.878642    0.935863   -0.029965    0.023172   -0.011734
   18.500000    0.858891    0.831398    0.926339    0.029874    0.011348    0.000604
   19.000000    0.805389    0.860627    0.862529    0.023287    0.009214    0.001785
   19.500000    0.796523    0.855291    0.819234    0.001567    0.028562    0.007641
   20.000000    0.939121    0.927661    0.969568    0.032692    0.014189    0.018247
   20.500000    1.055427    1.057265    1.087433    0.040386    0.045928    0.024116
   21.000000    1.187130    1.116670    1.089918    0.024781   -0.006657   -0.052914
   21.500000    1.054791    1.030410    0.989507    0.016070   -0.045567    0.049608
   22.000000    0.970820    0.968232    0.933798    0.030676   -0.048504    0.004595
   22.500000    0.891699    0.897698    0.872820    0.018765   -0.045010   -0.019525
   23.000000    0.869099    0.838609    0.808282    0.021901    0.006648   -0.004239
   23.500000    0.790362    0.784495    0.761106    0.011410   -0.010751   -0.000994
```

Every transition under 30 eV was moved up by the 1.102 eV that brings the gap to HSE06's, with its dipole kept, and ε₁ was found again. That takes the mean static permittivity from 4.88 to 4.28, with principal values from 4.19 to 4.36.

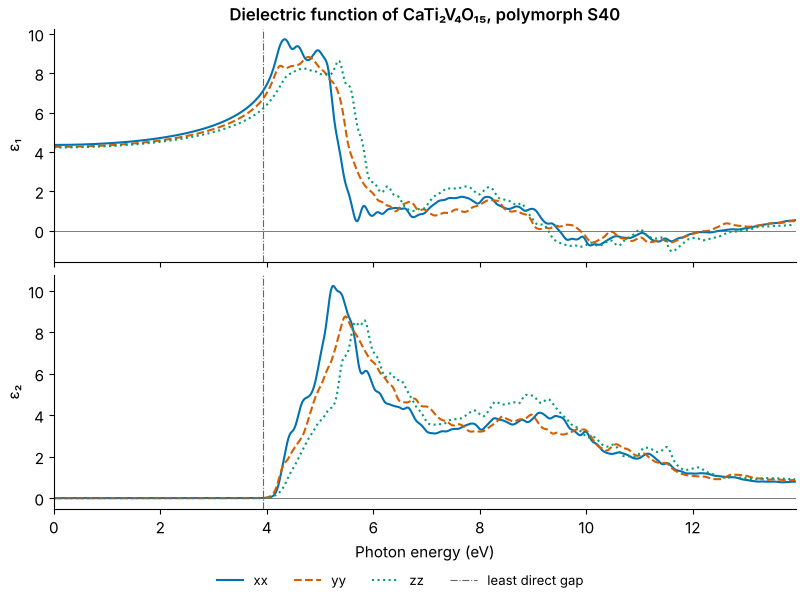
The real (top) and imaginary (bottom) diagonal parts of the dielectric tensor from independent transitions in r²SCAN+rVV10, moved up by 1.10 eV to HSE06's gap, smoothed by 0.05 eV.

The table gives the tensor that results, in the axes above, each value as a mean over 0.02 eV. The complex index is n + ik = √ε, the absorption coefficient is α = 4πk/λ, and the reflectance face on is |(√ε − 1)/(√ε + 1)|². In the table n, k and α are those of the mean of the tensor's diagonal, and R is the mean over its three principal polarisations.

| Energy (eV) | ε₁ xx | ε₁ yy | ε₁ zz | ε₁ xy | ε₁ xz | ε₁ yz | ε₂ xx | ε₂ yy | ε₂ zz | ε₂ xy | ε₂ xz | ε₂ yz | n | k | α (1/µm) | R (%) |
| --- | --- | --- | --- | --- | --- | --- | --- | --- | --- | --- | --- | --- | --- | --- | --- | --- |
| 0.0 | 4.36 | 4.26 | 4.23 | 0.00 | -0.01 | -0.05 | 0.00 | 0.00 | 0.00 | 0.00 | 0.00 | 0.00 | 2.069 | 0.000 | 0.00 | 12.1 |
| 0.5 | 4.37 | 4.28 | 4.24 | 0.00 | -0.01 | -0.05 | 0.00 | 0.00 | 0.00 | 0.00 | 0.00 | 0.00 | 2.073 | 0.000 | 0.00 | 12.2 |
| 1.0 | 4.43 | 4.33 | 4.29 | 0.00 | -0.01 | -0.05 | 0.00 | 0.00 | 0.00 | 0.00 | 0.00 | 0.00 | 2.086 | 0.000 | 0.00 | 12.4 |
| 1.5 | 4.54 | 4.43 | 4.38 | 0.00 | -0.01 | -0.05 | 0.00 | 0.00 | 0.00 | 0.00 | 0.00 | 0.00 | 2.110 | 0.000 | 0.00 | 12.7 |
| 2.0 | 4.71 | 4.58 | 4.52 | 0.00 | -0.02 | -0.05 | 0.00 | 0.00 | 0.00 | 0.00 | 0.00 | 0.00 | 2.145 | 0.000 | 0.00 | 13.3 |
| 2.5 | 4.96 | 4.81 | 4.72 | 0.00 | -0.02 | -0.05 | 0.00 | 0.00 | 0.00 | 0.00 | 0.00 | 0.00 | 2.197 | 0.000 | 0.00 | 14.0 |
| 3.0 | 5.35 | 5.16 | 5.01 | 0.00 | -0.03 | -0.05 | 0.00 | 0.00 | 0.00 | 0.00 | 0.00 | 0.00 | 2.274 | 0.000 | 0.00 | 15.1 |
| 3.1 | 5.45 | 5.25 | 5.09 | 0.00 | -0.03 | -0.05 | 0.00 | 0.00 | 0.00 | 0.00 | 0.00 | 0.00 | 2.294 | 0.000 | 0.00 | 15.4 |
| 3.2 | 5.56 | 5.35 | 5.17 | 0.00 | -0.03 | -0.05 | 0.00 | 0.00 | 0.00 | 0.00 | 0.00 | 0.00 | 2.315 | 0.000 | 0.00 | 15.7 |
| 3.3 | 5.69 | 5.46 | 5.26 | 0.00 | -0.04 | -0.04 | 0.00 | 0.00 | 0.00 | 0.00 | 0.00 | 0.00 | 2.339 | 0.000 | 0.00 | 16.1 |
| 3.4 | 5.83 | 5.59 | 5.37 | 0.00 | -0.04 | -0.04 | 0.00 | 0.00 | 0.00 | 0.00 | 0.00 | 0.00 | 2.365 | 0.000 | 0.00 | 16.4 |
| 3.5 | 5.99 | 5.73 | 5.48 | 0.00 | -0.04 | -0.04 | 0.00 | 0.00 | 0.00 | 0.00 | 0.00 | 0.00 | 2.394 | 0.000 | 0.00 | 16.9 |
| 3.6 | 6.18 | 5.89 | 5.61 | 0.00 | -0.05 | -0.03 | 0.00 | 0.00 | 0.00 | 0.00 | 0.00 | 0.00 | 2.427 | 0.000 | 0.00 | 17.3 |
| 3.7 | 6.39 | 6.08 | 5.76 | -0.01 | -0.06 | -0.03 | 0.00 | 0.00 | 0.00 | 0.00 | 0.00 | 0.00 | 2.465 | 0.000 | 0.00 | 17.9 |
| 3.8 | 6.66 | 6.31 | 5.93 | -0.01 | -0.06 | -0.01 | 0.00 | 0.00 | 0.00 | 0.00 | 0.00 | 0.00 | 2.509 | 0.000 | 0.00 | 18.5 |
| 3.9 | 6.98 | 6.59 | 6.13 | -0.01 | -0.07 | 0.00 | 0.00 | 0.00 | 0.00 | 0.00 | 0.00 | 0.00 | 2.562 | 0.000 | 0.00 | 19.2 |
| 4.0 | 7.40 | 6.98 | 6.38 | -0.01 | -0.08 | 0.04 | 0.00 | 0.01 | 0.01 | 0.00 | 0.00 | 0.00 | 2.631 | 0.001 | 0.04 | 20.1 |
| 4.1 | 7.99 | 7.50 | 6.71 | 0.00 | -0.11 | 0.11 | 0.05 | 0.11 | 0.05 | 0.00 | 0.01 | 0.03 | 2.720 | 0.013 | 0.55 | 21.3 |
| 4.2 | 8.98 | 8.26 | 7.10 | 0.04 | -0.16 | 0.19 | 0.29 | 0.55 | 0.18 | -0.03 | -0.03 | 0.17 | 2.849 | 0.060 | 2.54 | 23.0 |
| 4.3 | 9.75 | 8.34 | 7.58 | -0.08 | -0.08 | 0.11 | 1.66 | 1.82 | 0.43 | 0.09 | -0.08 | 0.44 | 2.933 | 0.222 | 9.67 | 24.4 |
| 4.4 | 9.75 | 8.36 | 7.96 | -0.03 | -0.09 | -0.13 | 3.16 | 1.81 | 1.01 | -0.03 | 0.07 | 0.53 | 2.967 | 0.336 | 14.99 | 25.1 |
| 4.5 | 9.13 | 8.34 | 8.02 | 0.03 | -0.34 | -0.36 | 3.04 | 2.36 | 1.44 | 0.07 | -0.06 | 0.38 | 2.941 | 0.388 | 17.69 | 25.0 |
| 4.6 | 9.55 | 8.44 | 8.24 | -0.16 | -0.22 | -0.35 | 4.12 | 2.77 | 1.98 | 0.18 | -0.35 | 0.37 | 2.998 | 0.494 | 23.01 | 26.1 |
| 4.7 | 8.75 | 8.78 | 8.29 | -0.36 | 0.02 | -0.56 | 4.79 | 3.09 | 2.40 | 0.07 | -0.32 | 0.26 | 2.990 | 0.573 | 27.29 | 26.5 |
| 4.8 | 8.63 | 8.91 | 8.18 | -0.28 | 0.12 | -0.62 | 4.87 | 3.98 | 2.94 | -0.25 | -0.14 | 0.34 | 3.000 | 0.655 | 31.85 | 27.0 |
| 4.9 | 9.07 | 8.67 | 8.18 | -0.36 | -0.08 | -0.86 | 5.43 | 4.78 | 3.30 | -0.35 | 0.11 | 0.04 | 3.032 | 0.742 | 36.87 | 27.8 |
| 5.0 | 9.30 | 8.27 | 7.92 | -0.03 | -0.56 | -1.04 | 7.00 | 5.31 | 3.76 | -0.84 | 0.15 | -0.34 | 3.045 | 0.880 | 44.60 | 28.8 |
| 5.1 | 8.83 | 8.25 | 8.04 | 0.45 | -0.71 | -0.92 | 8.05 | 6.12 | 4.04 | -0.26 | -0.57 | -1.01 | 3.059 | 0.992 | 51.28 | 29.7 |
| 5.2 | 7.40 | 7.68 | 7.76 | 0.21 | -0.14 | -0.14 | 10.62 | 6.38 | 4.34 | -0.13 | -1.18 | -0.96 | 3.003 | 1.184 | 62.43 | 31.1 |
| 5.3 | 4.66 | 7.20 | 8.42 | 0.24 | 0.44 | -0.21 | 9.82 | 7.31 | 4.57 | -0.13 | -0.91 | -0.83 | 2.886 | 1.253 | 67.31 | 31.7 |
| 5.4 | 3.42 | 6.28 | 8.46 | 1.03 | 0.67 | 0.14 | 9.87 | 8.06 | 7.01 | -0.59 | -0.77 | -1.01 | 2.858 | 1.454 | 79.59 | 33.8 |
| 5.5 | 2.11 | 4.67 | 7.20 | 0.72 | 0.81 | 0.43 | 8.85 | 9.23 | 6.74 | 0.55 | -0.62 | -1.06 | 2.660 | 1.555 | 86.67 | 33.8 |
| 5.6 | 1.24 | 3.76 | 7.55 | 0.01 | 0.37 | 0.60 | 8.52 | 8.03 | 8.23 | 0.18 | -0.22 | -0.21 | 2.592 | 1.593 | 90.42 | 34.2 |
| 5.7 | -0.07 | 2.82 | 4.82 | 0.13 | 0.94 | 0.51 | 6.99 | 7.84 | 8.47 | 0.12 | -0.24 | 0.42 | 2.312 | 1.680 | 97.05 | 34.3 |
| 5.8 | 1.51 | 2.28 | 4.81 | 0.10 | 0.36 | -0.09 | 5.72 | 7.20 | 8.23 | 0.32 | 0.37 | -0.07 | 2.289 | 1.540 | 90.52 | 30.9 |
| 5.9 | 0.79 | 2.03 | 2.43 | -0.06 | 0.61 | 0.01 | 6.09 | 6.40 | 7.77 | 0.20 | -0.05 | 0.05 | 2.088 | 1.617 | 96.67 | 31.5 |
| 6.0 | 0.44 | 2.16 | 2.54 | -0.08 | 0.63 | -0.23 | 5.38 | 6.29 | 6.98 | 0.05 | 0.36 | -0.15 | 2.020 | 1.539 | 93.57 | 30.2 |
| 6.1 | 0.89 | 1.29 | 1.97 | 0.01 | 0.40 | 0.06 | 5.28 | 6.19 | 7.04 | -0.02 | 0.45 | -0.72 | 1.963 | 1.572 | 97.16 | 30.2 |
| 6.2 | 0.81 | 1.57 | 2.01 | 0.17 | 0.08 | 0.56 | 4.52 | 6.19 | 5.79 | 0.07 | 0.12 | -0.30 | 1.892 | 1.454 | 91.39 | 27.9 |
| 6.3 | 0.90 | 1.17 | 2.28 | 0.12 | 0.27 | 0.11 | 4.64 | 5.49 | 6.21 | 0.22 | 0.27 | 0.16 | 1.882 | 1.446 | 92.36 | 27.8 |
| 6.4 | 1.07 | 0.86 | 1.58 | -0.21 | 0.34 | 0.30 | 4.53 | 5.38 | 5.75 | 0.12 | 0.16 | 0.10 | 1.806 | 1.445 | 93.75 | 27.6 |
| 6.5 | 1.04 | 1.29 | 1.66 | 0.12 | 0.36 | 0.26 | 4.48 | 4.59 | 5.84 | 0.11 | 0.57 | 0.34 | 1.799 | 1.381 | 90.98 | 26.1 |
| 6.6 | 1.34 | 1.41 | 1.10 | -0.06 | 0.07 | -0.17 | 4.23 | 4.56 | 5.25 | 0.12 | 0.38 | 0.25 | 1.751 | 1.337 | 89.41 | 25.0 |
| 6.7 | 0.61 | 1.47 | 0.90 | -0.04 | -0.02 | -0.25 | 4.22 | 4.61 | 4.79 | 0.26 | 0.32 | 0.06 | 1.679 | 1.352 | 91.81 | 25.5 |
| 6.8 | 0.65 | 0.98 | 0.97 | 0.11 | 0.11 | -0.14 | 3.82 | 5.01 | 4.44 | 0.15 | 0.33 | -0.02 | 1.640 | 1.349 | 93.00 | 25.4 |
| 6.9 | 0.91 | 1.09 | 1.17 | 0.11 | -0.03 | -0.17 | 3.47 | 4.37 | 4.17 | 0.25 | 0.48 | 0.07 | 1.612 | 1.242 | 86.83 | 22.8 |
| 7.0 | 0.96 | 1.02 | 1.27 | -0.10 | -0.24 | -0.21 | 3.12 | 4.55 | 3.48 | 0.37 | 0.14 | -0.18 | 1.574 | 1.180 | 83.74 | 21.3 |
| 7.1 | 1.23 | 0.89 | 1.72 | -0.22 | -0.13 | -0.03 | 3.17 | 4.25 | 3.45 | 0.27 | 0.00 | -0.20 | 1.600 | 1.132 | 81.50 | 20.4 |
| 7.2 | 1.45 | 0.82 | 1.88 | -0.12 | 0.06 | -0.10 | 3.10 | 3.90 | 3.61 | 0.09 | 0.10 | -0.10 | 1.610 | 1.099 | 80.19 | 19.9 |
| 7.3 | 1.52 | 0.90 | 1.92 | -0.03 | 0.08 | 0.06 | 3.36 | 3.70 | 3.57 | 0.09 | 0.42 | -0.09 | 1.624 | 1.091 | 80.74 | 19.7 |
| 7.4 | 1.70 | 0.87 | 2.20 | -0.05 | -0.27 | -0.16 | 3.16 | 3.70 | 3.83 | 0.08 | 0.23 | -0.10 | 1.657 | 1.075 | 80.66 | 19.7 |
| 7.5 | 1.56 | 1.01 | 2.16 | -0.23 | -0.29 | -0.26 | 3.30 | 3.39 | 3.76 | 0.18 | 0.17 | -0.13 | 1.643 | 1.060 | 80.56 | 19.3 |
| 7.6 | 1.69 | 1.15 | 2.30 | -0.20 | -0.24 | -0.12 | 3.30 | 3.58 | 3.93 | 0.01 | -0.15 | -0.30 | 1.689 | 1.067 | 82.20 | 19.5 |
| 7.7 | 1.70 | 0.97 | 2.34 | -0.25 | -0.11 | 0.07 | 3.49 | 3.35 | 3.85 | -0.07 | -0.24 | -0.19 | 1.674 | 1.065 | 83.11 | 19.5 |
| 7.8 | 1.70 | 1.03 | 2.26 | -0.11 | -0.01 | -0.07 | 3.63 | 3.14 | 4.06 | -0.01 | 0.04 | -0.16 | 1.680 | 1.074 | 84.94 | 19.6 |
| 7.9 | 1.48 | 1.21 | 1.99 | -0.19 | 0.05 | 0.15 | 3.55 | 3.23 | 4.29 | -0.04 | 0.03 | -0.37 | 1.669 | 1.106 | 88.58 | 20.0 |
| 8.0 | 1.31 | 1.30 | 1.75 | 0.02 | 0.22 | 0.21 | 3.10 | 3.03 | 3.95 | -0.18 | -0.01 | -0.10 | 1.599 | 1.051 | 85.18 | 18.6 |
| 8.1 | 1.71 | 1.46 | 2.11 | -0.04 | 0.08 | 0.16 | 3.47 | 3.20 | 3.89 | -0.02 | 0.33 | -0.08 | 1.688 | 1.043 | 85.62 | 18.8 |
| 8.2 | 1.67 | 1.50 | 2.18 | 0.10 | -0.03 | 0.11 | 3.71 | 3.53 | 4.32 | -0.11 | 0.19 | 0.00 | 1.736 | 1.110 | 92.25 | 20.3 |
| 8.3 | 1.23 | 1.44 | 1.73 | 0.18 | 0.06 | -0.07 | 3.91 | 3.65 | 4.83 | 0.11 | 0.13 | 0.07 | 1.710 | 1.208 | 101.60 | 22.3 |
| 8.4 | 1.37 | 1.43 | 1.65 | 0.10 | -0.12 | 0.06 | 3.76 | 4.05 | 4.44 | 0.10 | 0.18 | 0.01 | 1.707 | 1.196 | 101.87 | 22.0 |
| 8.5 | 1.25 | 1.03 | 1.60 | -0.10 | -0.21 | -0.05 | 3.54 | 3.72 | 4.45 | 0.35 | -0.02 | -0.06 | 1.644 | 1.188 | 102.30 | 21.7 |
| 8.6 | 1.15 | 0.87 | 1.48 | -0.15 | -0.09 | 0.10 | 3.45 | 3.68 | 4.61 | 0.03 | -0.02 | -0.04 | 1.620 | 1.208 | 105.26 | 22.1 |
| 8.7 | 1.26 | 1.10 | 1.18 | -0.03 | -0.07 | -0.25 | 3.60 | 3.72 | 4.58 | 0.22 | 0.01 | -0.03 | 1.630 | 1.216 | 107.25 | 22.3 |
| 8.8 | 1.13 | 0.84 | 1.62 | -0.06 | 0.05 | -0.09 | 3.84 | 3.78 | 4.74 | -0.03 | 0.11 | -0.19 | 1.656 | 1.244 | 110.92 | 23.0 |
| 8.9 | 1.17 | 0.84 | 0.79 | -0.11 | 0.01 | 0.07 | 3.39 | 3.79 | 4.66 | 0.09 | 0.29 | -0.34 | 1.580 | 1.250 | 112.72 | 22.9 |
| 9.0 | 1.08 | 0.27 | 0.57 | 0.02 | -0.22 | 0.15 | 3.82 | 4.14 | 5.03 | 0.03 | 0.03 | -0.34 | 1.584 | 1.367 | 124.70 | 25.8 |
| 9.1 | 0.77 | 0.32 | 0.22 | -0.17 | 0.01 | 0.40 | 4.23 | 3.66 | 4.65 | 0.10 | -0.02 | -0.05 | 1.523 | 1.373 | 126.61 | 26.2 |
| 9.2 | 0.41 | 0.28 | 0.44 | -0.17 | -0.09 | 0.05 | 4.00 | 3.22 | 4.60 | -0.03 | 0.15 | 0.31 | 1.472 | 1.338 | 124.80 | 25.4 |
| 9.3 | 0.31 | 0.00 | -0.07 | -0.14 | 0.03 | -0.14 | 3.69 | 3.15 | 4.75 | 0.17 | 0.21 | 0.08 | 1.404 | 1.376 | 129.73 | 26.6 |
| 9.4 | 0.36 | 0.36 | -0.50 | -0.29 | -0.17 | 0.00 | 4.09 | 2.98 | 4.39 | -0.23 | 0.10 | 0.04 | 1.395 | 1.369 | 130.40 | 26.5 |
| 9.5 | 0.08 | 0.13 | -0.57 | -0.13 | -0.27 | 0.02 | 4.00 | 3.16 | 4.13 | -0.15 | -0.18 | 0.21 | 1.350 | 1.394 | 134.22 | 27.7 |
| 9.6 | -0.30 | 0.41 | -0.54 | 0.06 | -0.22 | -0.42 | 3.69 | 3.01 | 3.79 | -0.12 | 0.01 | 0.03 | 1.296 | 1.349 | 131.29 | 26.9 |
| 9.7 | -0.32 | 0.28 | -0.77 | -0.12 | -0.18 | 0.07 | 3.16 | 3.20 | 3.57 | -0.11 | -0.12 | -0.14 | 1.236 | 1.340 | 131.71 | 27.4 |
| 9.8 | -0.39 | 0.33 | -0.61 | -0.13 | -0.32 | -0.21 | 3.25 | 3.46 | 3.62 | -0.11 | -0.11 | -0.08 | 1.270 | 1.355 | 134.57 | 27.7 |
| 9.9 | -0.33 | -0.10 | -0.83 | 0.02 | -0.25 | -0.16 | 2.81 | 3.21 | 3.05 | -0.11 | -0.37 | -0.31 | 1.146 | 1.317 | 132.18 | 28.3 |
| 10.0 | -0.75 | -0.49 | -0.87 | 0.22 | 0.37 | 0.17 | 3.46 | 3.48 | 2.98 | -0.23 | -0.45 | -0.37 | 1.156 | 1.429 | 144.79 | 30.6 |
| 10.1 | -0.81 | -0.70 | -0.57 | 0.18 | 0.19 | 0.10 | 2.69 | 3.01 | 3.22 | 0.07 | 0.10 | 0.04 | 1.085 | 1.369 | 140.12 | 30.5 |
| 10.2 | -0.72 | -0.52 | -0.73 | 0.12 | 0.17 | -0.12 | 2.67 | 2.52 | 2.93 | -0.07 | -0.02 | -0.04 | 1.032 | 1.312 | 135.64 | 29.4 |
| 10.3 | -0.60 | -0.37 | -0.63 | -0.01 | 0.05 | -0.16 | 2.15 | 2.43 | 2.44 | 0.08 | 0.12 | -0.02 | 0.966 | 1.211 | 126.39 | 27.7 |
| 10.4 | -0.52 | -0.10 | -0.62 | 0.05 | 0.00 | -0.33 | 2.17 | 2.24 | 2.48 | 0.07 | 0.25 | -0.24 | 0.980 | 1.173 | 123.60 | 26.5 |
| 10.5 | -0.31 | -0.03 | -0.51 | 0.08 | -0.03 | -0.10 | 2.07 | 2.58 | 2.64 | 0.09 | 0.08 | -0.62 | 1.040 | 1.169 | 124.38 | 25.1 |
| 10.6 | -0.30 | -0.36 | -0.85 | -0.05 | -0.07 | 0.17 | 2.25 | 2.63 | 2.37 | 0.09 | 0.11 | -0.46 | 0.991 | 1.219 | 130.97 | 27.1 |
| 10.7 | -0.40 | -0.41 | -0.48 | -0.04 | -0.07 | 0.30 | 2.12 | 2.34 | 1.94 | 0.02 | 0.15 | -0.34 | 0.935 | 1.141 | 123.72 | 25.6 |
| 10.8 | -0.48 | -0.50 | -0.33 | 0.04 | -0.09 | 0.32 | 2.16 | 2.34 | 2.01 | -0.14 | 0.00 | -0.31 | 0.942 | 1.152 | 126.07 | 25.8 |
| 10.9 | -0.37 | -0.53 | -0.19 | 0.06 | -0.11 | 0.51 | 1.88 | 2.05 | 1.98 | 0.02 | 0.07 | -0.18 | 0.906 | 1.086 | 120.02 | 24.7 |
| 11.0 | -0.13 | -0.35 | 0.13 | -0.07 | -0.23 | 0.43 | 1.87 | 1.94 | 2.08 | 0.08 | 0.04 | -0.06 | 0.962 | 1.020 | 113.68 | 21.8 |
| 11.1 | -0.11 | -0.55 | -0.18 | -0.09 | -0.15 | 0.32 | 2.07 | 2.31 | 2.49 | 0.00 | -0.06 | 0.07 | 1.006 | 1.138 | 127.99 | 24.7 |
| 11.2 | -0.34 | -0.53 | -0.23 | 0.02 | -0.11 | 0.25 | 2.20 | 1.99 | 2.55 | -0.15 | -0.05 | 0.19 | 0.976 | 1.149 | 130.47 | 25.8 |
| 11.3 | -0.45 | -0.52 | -0.44 | 0.07 | 0.03 | 0.20 | 1.87 | 1.69 | 2.11 | 0.02 | -0.16 | -0.07 | 0.860 | 1.100 | 126.03 | 26.4 |
| 11.4 | -0.59 | -0.45 | -0.36 | -0.04 | 0.00 | 0.29 | 1.64 | 1.68 | 2.22 | 0.17 | 0.01 | 0.09 | 0.849 | 1.090 | 125.90 | 26.8 |
| 11.5 | -0.30 | -0.45 | -0.49 | -0.09 | -0.07 | 0.12 | 1.76 | 1.73 | 2.63 | 0.02 | -0.01 | 0.35 | 0.914 | 1.117 | 130.22 | 26.0 |
| 11.6 | -0.58 | -0.64 | -1.20 | -0.03 | 0.13 | -0.09 | 1.46 | 1.35 | 1.97 | 0.02 | 0.00 | 0.09 | 0.700 | 1.140 | 133.98 | 32.8 |
| 11.7 | -0.39 | -0.49 | -0.89 | -0.04 | 0.04 | -0.05 | 1.29 | 1.26 | 1.60 | -0.01 | -0.06 | 0.04 | 0.676 | 1.023 | 121.34 | 29.6 |
| 11.8 | -0.39 | -0.35 | -0.73 | -0.02 | 0.13 | -0.08 | 1.31 | 1.14 | 1.43 | -0.09 | -0.03 | 0.05 | 0.668 | 0.968 | 115.73 | 28.0 |
| 11.9 | -0.18 | -0.24 | -0.41 | 0.00 | 0.04 | 0.03 | 1.16 | 1.08 | 1.34 | -0.04 | 0.01 | -0.01 | 0.687 | 0.867 | 104.57 | 23.6 |
| 12.0 | -0.16 | -0.17 | -0.38 | 0.00 | 0.07 | 0.03 | 1.19 | 1.09 | 1.46 | 0.03 | 0.02 | -0.05 | 0.718 | 0.867 | 105.43 | 22.4 |
| 12.1 | -0.06 | -0.06 | -0.34 | -0.04 | 0.08 | 0.11 | 1.18 | 1.05 | 1.57 | -0.05 | 0.05 | 0.00 | 0.748 | 0.847 | 103.86 | 20.6 |
| 12.2 | -0.10 | -0.01 | -0.53 | -0.02 | 0.03 | 0.08 | 1.16 | 1.02 | 1.31 | -0.07 | 0.06 | 0.05 | 0.697 | 0.835 | 103.20 | 22.0 |
| 12.3 | -0.12 | -0.04 | -0.44 | 0.04 | 0.00 | 0.09 | 1.18 | 0.99 | 1.24 | -0.03 | 0.00 | 0.05 | 0.690 | 0.822 | 102.51 | 21.8 |
| 12.4 | -0.10 | 0.12 | -0.38 | -0.03 | 0.03 | 0.08 | 1.05 | 0.89 | 1.13 | -0.01 | 0.07 | 0.09 | 0.675 | 0.757 | 95.19 | 20.1 |
| 12.5 | -0.01 | 0.21 | -0.31 | -0.01 | 0.00 | -0.01 | 1.08 | 0.93 | 1.05 | -0.05 | 0.10 | 0.12 | 0.702 | 0.728 | 92.17 | 18.1 |
| 12.6 | 0.05 | 0.41 | -0.16 | 0.04 | 0.01 | 0.01 | 1.01 | 0.95 | 0.96 | -0.03 | 0.05 | 0.06 | 0.735 | 0.663 | 84.68 | 15.4 |
| 12.7 | 0.05 | 0.34 | -0.07 | -0.02 | 0.01 | -0.03 | 0.99 | 1.12 | 1.02 | -0.05 | 0.05 | 0.08 | 0.761 | 0.686 | 88.28 | 15.2 |
| 12.8 | 0.05 | 0.25 | -0.04 | 0.01 | -0.07 | -0.07 | 1.01 | 1.11 | 1.02 | -0.05 | 0.09 | 0.07 | 0.754 | 0.694 | 90.00 | 15.3 |
| 12.9 | 0.05 | 0.24 | -0.01 | 0.05 | -0.08 | -0.09 | 0.90 | 1.10 | 0.94 | -0.04 | 0.02 | 0.02 | 0.735 | 0.669 | 87.45 | 15.3 |
| 13.0 | 0.12 | 0.20 | 0.02 | 0.00 | -0.06 | -0.05 | 0.89 | 1.08 | 1.00 | -0.04 | 0.01 | -0.01 | 0.745 | 0.664 | 87.52 | 14.7 |
| 13.1 | 0.18 | 0.21 | 0.07 | 0.04 | -0.02 | -0.07 | 0.82 | 1.00 | 0.88 | 0.00 | 0.01 | -0.01 | 0.730 | 0.616 | 81.84 | 13.6 |
| 13.2 | 0.22 | 0.26 | 0.16 | 0.03 | -0.04 | -0.08 | 0.77 | 0.94 | 0.89 | -0.02 | 0.02 | -0.05 | 0.744 | 0.584 | 78.20 | 12.2 |
| 13.3 | 0.30 | 0.27 | 0.22 | 0.03 | -0.03 | -0.05 | 0.84 | 0.97 | 1.02 | -0.02 | 0.00 | -0.08 | 0.790 | 0.598 | 80.63 | 11.3 |
| 13.4 | 0.35 | 0.36 | 0.23 | 0.06 | -0.08 | -0.05 | 0.78 | 0.85 | 0.97 | -0.02 | 0.01 | -0.09 | 0.787 | 0.551 | 74.85 | 10.0 |
| 13.5 | 0.38 | 0.38 | 0.24 | 0.04 | -0.03 | 0.00 | 0.79 | 0.90 | 0.94 | 0.01 | -0.03 | -0.10 | 0.798 | 0.552 | 75.51 | 9.8 |
| 13.6 | 0.38 | 0.39 | 0.24 | 0.02 | -0.01 | 0.03 | 0.79 | 0.89 | 0.95 | 0.03 | -0.01 | -0.09 | 0.799 | 0.550 | 75.79 | 9.7 |
| 13.7 | 0.46 | 0.39 | 0.25 | 0.00 | -0.01 | 0.05 | 0.76 | 0.87 | 0.94 | 0.01 | 0.02 | -0.08 | 0.806 | 0.530 | 73.62 | 9.0 |
| 13.8 | 0.49 | 0.47 | 0.28 | 0.01 | -0.05 | 0.03 | 0.78 | 0.83 | 0.92 | 0.01 | 0.02 | -0.07 | 0.823 | 0.512 | 71.62 | 8.3 |
| 13.9 | 0.53 | 0.48 | 0.30 | 0.00 | -0.03 | 0.05 | 0.80 | 0.88 | 0.92 | 0.00 | -0.01 | -0.10 | 0.837 | 0.517 | 72.90 | 8.1 |
| 14.0 | 0.52 | 0.49 | 0.32 | 0.02 | -0.03 | 0.10 | 0.81 | 0.86 | 0.89 | -0.01 | 0.02 | -0.07 | 0.837 | 0.510 | 72.30 | 8.0 |
| 14.5 | 0.62 | 0.60 | 0.45 | 0.00 | -0.05 | 0.08 | 0.85 | 0.89 | 0.86 | 0.00 | 0.02 | -0.01 | 0.891 | 0.486 | 71.47 | 6.7 |
| 15.0 | 0.76 | 0.66 | 0.56 | 0.02 | -0.03 | 0.02 | 0.83 | 0.98 | 0.93 | -0.01 | -0.01 | 0.05 | 0.944 | 0.483 | 73.47 | 6.0 |
| 15.5 | 0.67 | 0.66 | 0.54 | -0.03 | -0.03 | 0.06 | 0.88 | 0.95 | 0.95 | -0.01 | -0.02 | 0.02 | 0.932 | 0.498 | 78.23 | 6.4 |
| 16.0 | 0.71 | 0.65 | 0.55 | 0.00 | -0.02 | 0.02 | 0.87 | 0.90 | 0.88 | -0.01 | -0.04 | 0.03 | 0.928 | 0.476 | 77.12 | 5.9 |
| 16.5 | 0.74 | 0.70 | 0.61 | 0.00 | -0.05 | 0.05 | 0.87 | 0.85 | 0.79 | -0.01 | -0.05 | 0.01 | 0.940 | 0.446 | 74.53 | 5.2 |
| 17.0 | 0.79 | 0.71 | 0.66 | -0.02 | -0.02 | 0.06 | 0.87 | 0.91 | 0.81 | -0.01 | -0.07 | 0.06 | 0.961 | 0.450 | 77.55 | 5.1 |
| 17.5 | 0.77 | 0.74 | 0.71 | 0.02 | 0.03 | 0.01 | 0.94 | 0.87 | 0.77 | -0.01 | -0.05 | 0.01 | 0.967 | 0.444 | 78.78 | 4.9 |
| 18.0 | 0.77 | 0.74 | 0.76 | 0.01 | 0.06 | 0.03 | 0.89 | 0.86 | 0.84 | -0.03 | -0.03 | 0.03 | 0.975 | 0.442 | 80.55 | 4.8 |
| 18.5 | 0.73 | 0.78 | 0.79 | 0.01 | 0.04 | 0.01 | 0.87 | 0.94 | 0.90 | 0.03 | -0.01 | 0.03 | 0.988 | 0.458 | 85.94 | 5.1 |
| 19.0 | 0.70 | 0.73 | 0.75 | 0.00 | 0.04 | 0.03 | 0.86 | 0.90 | 0.95 | -0.01 | -0.01 | 0.02 | 0.969 | 0.464 | 89.39 | 5.3 |
| 19.5 | 0.72 | 0.73 | 0.70 | 0.04 | 0.03 | 0.02 | 0.89 | 0.84 | 0.90 | 0.00 | 0.00 | 0.01 | 0.961 | 0.457 | 90.42 | 5.2 |
| 20.0 | 0.71 | 0.78 | 0.68 | 0.01 | 0.04 | 0.00 | 0.81 | 0.84 | 0.87 | 0.01 | 0.01 | 0.02 | 0.958 | 0.440 | 89.15 | 4.9 |
| 20.5 | 0.83 | 0.77 | 0.72 | 0.02 | 0.01 | 0.00 | 0.74 | 0.86 | 0.81 | -0.01 | 0.02 | 0.02 | 0.972 | 0.414 | 85.96 | 4.3 |
| 21.0 | 0.85 | 0.79 | 0.77 | 0.03 | 0.02 | -0.01 | 0.95 | 0.90 | 0.91 | 0.02 | 0.01 | 0.02 | 1.005 | 0.457 | 97.23 | 5.0 |
| 21.5 | 0.86 | 0.75 | 0.77 | -0.01 | 0.00 | -0.01 | 0.98 | 0.99 | 0.97 | 0.02 | 0.02 | 0.03 | 1.014 | 0.484 | 105.52 | 5.5 |
| 22.0 | 0.70 | 0.66 | 0.56 | 0.03 | 0.00 | -0.02 | 1.16 | 1.17 | 1.11 | -0.02 | -0.02 | 0.01 | 0.988 | 0.579 | 129.15 | 7.9 |
| 22.5 | 0.51 | 0.40 | 0.39 | -0.01 | 0.01 | -0.09 | 1.05 | 1.11 | 1.01 | 0.03 | 0.04 | -0.02 | 0.888 | 0.595 | 135.58 | 9.4 |
| 23.0 | 0.49 | 0.43 | 0.45 | 0.00 | -0.03 | -0.04 | 0.99 | 0.96 | 0.90 | 0.04 | 0.02 | -0.05 | 0.871 | 0.547 | 127.45 | 8.3 |
| 23.5 | 0.41 | 0.38 | 0.42 | 0.01 | -0.02 | 0.02 | 0.89 | 0.92 | 0.84 | 0.01 | 0.02 | -0.03 | 0.828 | 0.533 | 126.88 | 8.7 |
| 24.0 | 0.39 | 0.32 | 0.32 | 0.00 | -0.01 | 0.02 | 0.87 | 0.84 | 0.95 | 0.00 | 0.03 | 0.00 | 0.805 | 0.550 | 133.90 | 9.6 |
| 24.5 | 0.34 | 0.29 | 0.26 | 0.00 | -0.01 | 0.00 | 0.81 | 0.77 | 0.75 | 0.01 | 0.01 | 0.01 | 0.750 | 0.516 | 128.24 | 9.9 |
| 25.0 | 0.30 | 0.29 | 0.27 | -0.02 | 0.02 | 0.01 | 0.75 | 0.66 | 0.68 | 0.00 | 0.00 | 0.01 | 0.721 | 0.483 | 122.44 | 9.8 |

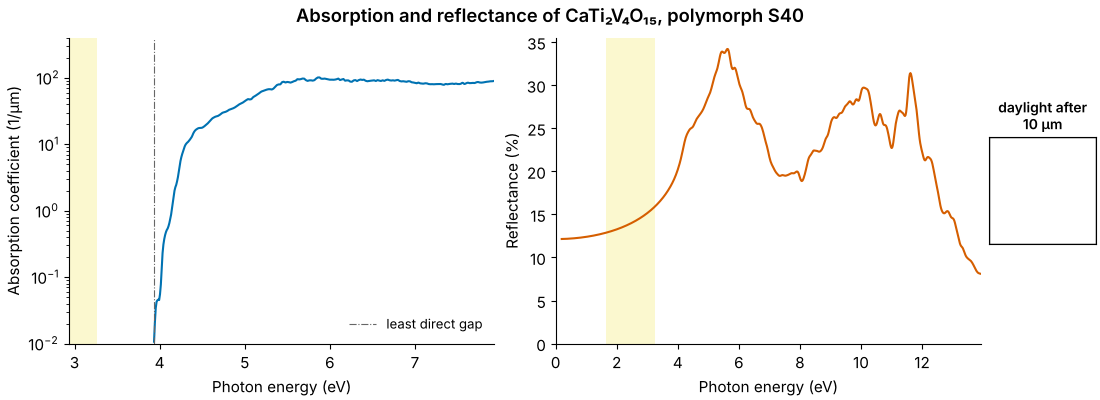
The absorption coefficient of the mean permittivity (left), and the reflectance face on as a mean over polarisations, smoothed by 0.05 eV (middle), moved up by 1.10 eV to HSE06's gap. Yellow marks the visible range. The square is the colour of daylight after 10 µm of the crystal, with no loss to reflection.

Daylight that has passed 10 µm of the crystal has the CIELAB coordinates L* 100, a* 0, b* 0, which is colourless. With no shift it has L* 100, a* -4, b* 7, which is pale yellow-green. Daylight and the eye are the CIE's standards, D65 and the observer of 1931. Excitons, which are left out, absorb below the gap, and so could colour it.

These are the most prominent peaks of the mean ε₂ between bands below 14 eV, after smoothing by 0.1 eV. The shares are those of the transitions within 0.25 eV of each, by the shells on which they start and end.

| Energy (eV) | ε₂ | Largest shares |
| --- | --- | --- |
| 5.50 | 8.16 | O p → V d 48%, O p → Ti d 28% and O p → O p 14% |
| 8.96 | 4.20 | O p → V d 37%, O p → Ti d 19% and O p → O p 16% |

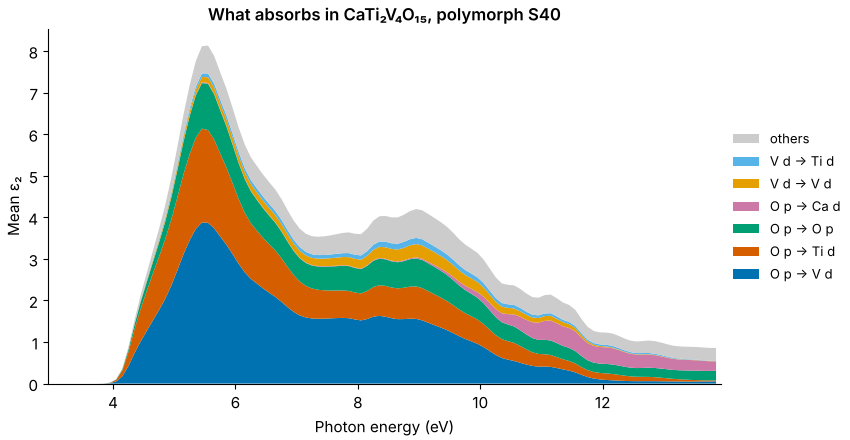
The mean ε₂, moved up by 1.10 eV to HSE06's gap, smoothed by 0.1 eV and split by the shells on which its transitions start and end. The shares are those at the coarser mesh's points, by the states' weights in the atoms' spheres.

#### Energy loss and films

A fast electron loses energy in proportion to −Im(1/ε), which peaks at a plasmon, where ε₁ passes through zero. A peak at which ε₁ stays far from zero comes from transitions between bands, and the main plasmon can lie above the range shown. Local fields, which are left out, move such peaks, and transitions above 30 eV count here only by their static part. The curve is highest near the end of its range, and isn't reliable there, since local fields can damp such a rise strongly and the calculated bands are running out.

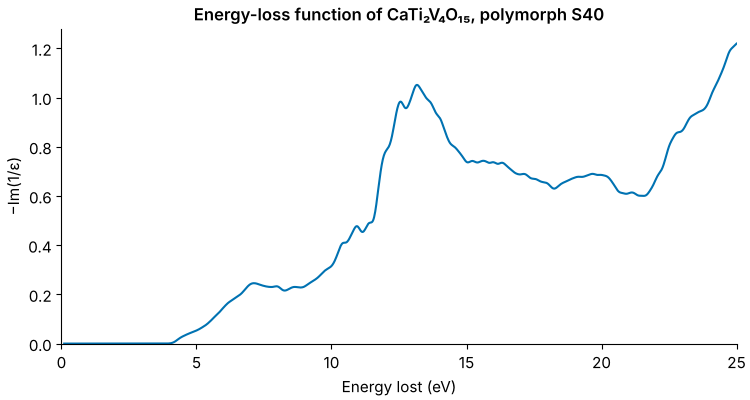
The loss function of the mean permittivity, as fast electrons would see it at small angles, moved up by 1.10 eV to HSE06's gap, smoothed by 0.1 eV.

| Peak (eV) | −Im(1/ε) | ε₁ there | ε₂ there |
| --- | --- | --- | --- |
| 13.16 | 1.05 | 0.19 | 0.91 |

A free-standing film of thickness d passes the share |(1 − r²) e^(iδ) / (1 − r² e^(2iδ))|² of the light, with r = (√ε − 1)/(√ε + 1) and δ = 2π √ε d/λ. The table gives it in %, for the mean permittivity.

| Wavelength (nm) | 50 nm | 200 nm | 1000 nm |
| --- | --- | --- | --- |
| 193 | 1.0 | 0.0 | 0.0 |
| 248 | 5.8 | 0.0 | 0.0 |
| 355 | 58.4 | 60.6 | 50.8 |
| 405 | 55.0 | 69.1 | 65.4 |
| 486 | 57.2 | 81.1 | 96.5 |
| 589 | 62.7 | 58.6 | 66.6 |
| 656 | 66.4 | 68.5 | 59.0 |
| 1064 | 82.0 | 79.9 | 97.3 |
| 1550 | 90.3 | 61.3 | 69.0 |
| 2500 | 96.0 | 68.0 | 67.2 |

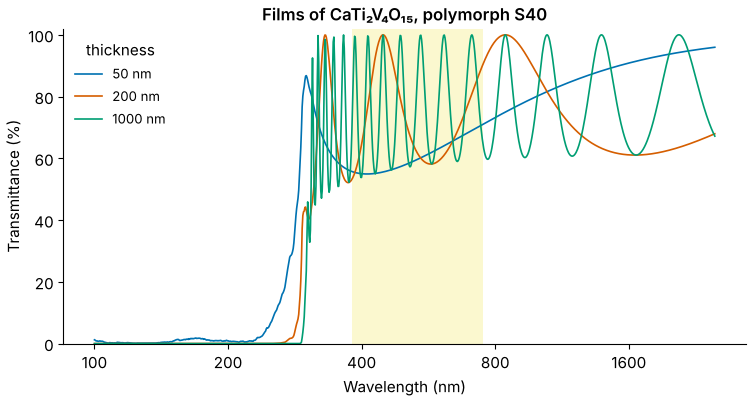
The transmittance of free-standing films of fine grains, with their interference fringes, moved up by 1.10 eV to HSE06's gap. Yellow marks the visible range.

#### Refractive index

Under the gap the principal indices are the roots of the tensor's eigenvalues, and the birefringence is the greatest less the least. The lattice's part, which lowers the index in the infrared, is left out.

| Wavelength (nm) | Least | Middle | Greatest | Mean | Birefringence |
| --- | --- | --- | --- | --- | --- |
| 355 | 2.337 | 2.392 | 2.446 | 2.392 | 0.109 |
| 405 | 2.245 | 2.286 | 2.326 | 2.286 | 0.080 |
| 486 | 2.172 | 2.205 | 2.235 | 2.204 | 0.062 |
| 589 | 2.127 | 2.156 | 2.181 | 2.155 | 0.053 |
| 656 | 2.110 | 2.138 | 2.160 | 2.136 | 0.050 |
| 1064 | 2.070 | 2.095 | 2.113 | 2.093 | 0.043 |
| 1550 | 2.058 | 2.082 | 2.099 | 2.080 | 0.041 |
| 2500 | 2.052 | 2.076 | 2.092 | 2.073 | 0.040 |
| 5000 | 2.049 | 2.072 | 2.088 | 2.070 | 0.040 |

The Abbe number is (n₅₈₉ − 1)/(n₄₈₆ − n₆₅₆) = 1.1546/0.06764 = 17. Infrared phonons and excitons, which are missing, would both lower it.

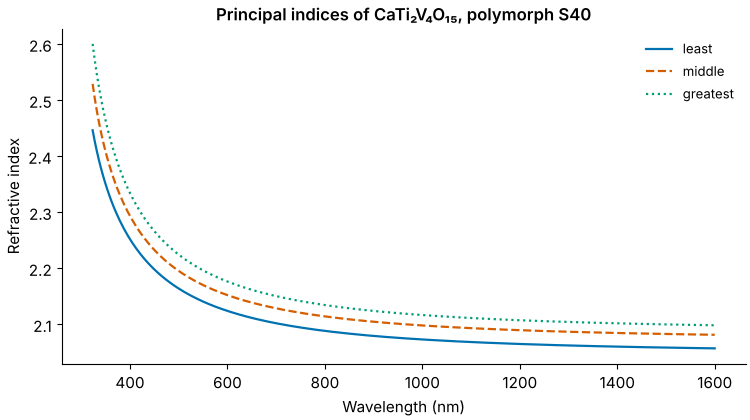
The three principal refractive indices where the crystal doesn't absorb by direct transitions, moved up by 1.10 eV to HSE06's gap. The lattice's part is left out.

Up to 2.95 eV the mean permittivity fits Sellmeier's form n² = 2.1168 + 2.1637 λ²/(λ² − 0.04976), with λ in µm, and misses by 3.4e-04 as a root mean square. From it come the group index, n − λ dn/dλ, and the dispersion of the group velocity, λ³/(2πc²) d²n/dλ². The lattice's part, which turns the dispersion negative in the infrared, is left out.

| Wavelength (nm) | Index | Group index | Dispersion (fs²/mm) |
| --- | --- | --- | --- |
| 486 | 2.204 | 2.536 | 1119 |
| 589 | 2.155 | 2.351 | 733 |
| 656 | 2.136 | 2.286 | 601 |
| 1064 | 2.093 | 2.143 | 296 |
| 1550 | 2.080 | 2.102 | 190 |
| 2500 | 2.073 | 2.082 | 113 |

#### Excitons

The gap is indirect, so this is the exciton between the two band edges, and not the one that light makes directly. The band structure's run gave the edges' curvatures along x, y and z, as inverse masses in units of the free electron's: 0.383, 0.220, 0.105 for holes and -0.273, 0.924, 0.010 for electrons. Their means are 0.236 and 0.220, so the reduced mass is μ = 1/(0.236 + 0.220) = 2.191. With the electronic permittivity ε = 4.28, the hydrogen model binds an exciton by 13.606 eV × μ/ε² = 1628 meV, at a radius of 0.529 Å × ε/μ = 1.0 Å. That radius is under 8 Å, the least at which the model is trusted here, so the number only says that the exciton is tightly bound.

#### As a solar absorber

A film of thickness d with a mirror behind it absorbs the share 1 − exp(−2αd) of each energy in the standard spectrum AM1.5G (ASTM G173, 1000 W/m²), which gives its short-circuit current J. Its dark current is taken as the emission of a perfect absorber with its gap of 3.8606 eV, without spin–orbit coupling, at 300 K: J₀ = 2πq (kT)³ (x² + 2x + 2) exp(−x)/(h³c²) = 8.63e-59 mA/cm², with q the electron's charge and x the gap over kT. So a weak edge lowers the current, and isn't allowed to raise the open-circuit voltage, V = kT ln(J/J₀ + 1)/q. The efficiency is the greatest power on the diode's curve, J × V × the fill factor, over the sunlight's. All the sunlight above the gap would give 0.0 mA/cm² and 0.1%, which is Shockley and Queisser's limit. Defects, reflection and transport are left out.

| Thickness (nm) | J (mA/cm²) | Share of the light above the gap (%) | V (V) | Fill factor | Efficiency (%) |
| --- | --- | --- | --- | --- | --- |
| 50 | 0.00 | 0 | 3.229 | 0.954 | 0.0 |
| 100 | 0.00 | 1 | 3.247 | 0.954 | 0.0 |
| 200 | 0.00 | 1 | 3.264 | 0.954 | 0.0 |
| 500 | 0.00 | 3 | 3.286 | 0.954 | 0.0 |
| 1000 | 0.00 | 5 | 3.301 | 0.954 | 0.0 |
| 2000 | 0.00 | 9 | 3.314 | 0.955 | 0.0 |
| 5000 | 0.01 | 16 | 3.329 | 0.955 | 0.0 |

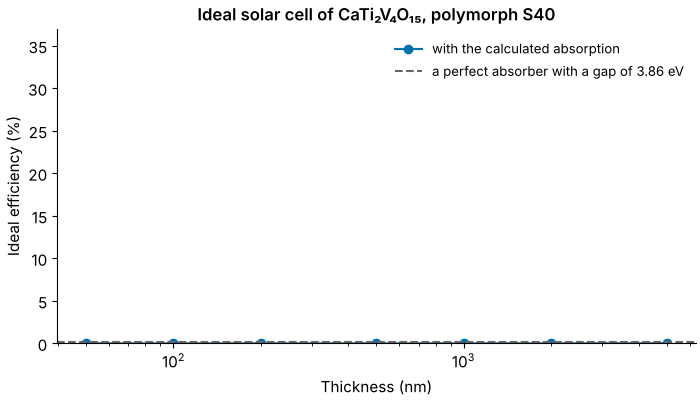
An ideal solar cell's efficiency against the film's thickness, with two passes of the light and a perfect absorber's dark current.

#### Error bars

Each value was found again from the coarser mesh's spectrum, and with the gap raised by its own error bar. Its error bar is the root of the sum of the two changes' squares. That covers the sampling of the Brillouin zone alone, and not along a₃, where both meshes have the same count. The last column has each value with r²SCAN+rVV10's own gap, and so shows how much it hangs on the functional. Neither covers excitons, local fields or the lattice's motion.

|  | Finer mesh | Coarser mesh | Gap raised by its error bar | ± | With no shift |
| --- | --- | --- | --- | --- | --- |
| Mean electronic permittivity after the shift | 4.280 | 4.294 | 4.280 | 0.014 | 4.882 |
| Least principal permittivity | 4.193 | 4.203 | 4.193 | 0.011 | 4.761 |
| Greatest principal permittivity | 4.357 | 4.374 | 4.357 | 0.017 | 4.996 |
| Mean index at 589 nm | 2.1546 | 2.1583 | 2.1546 | 0.0037 | 2.3782 |
| Birefringence at 589 nm without local fields | 0.0530 | 0.0549 | 0.0530 | 0.0019 | 0.0906 |
| Abbe number | 17.1 | 17.1 | 17.1 | 0.0 | 8.6 |
| Energy at which absorption first reaches 1 per µm (eV) | 4.142 | 4.128 | 4.143 | 0.014 | 3.054 |
| Absorption 0.5 eV above the least direct gap (1/µm) | 16.82 | 15.42 | 16.82 | 1.40 | 12.49 |
| Absorption 1 eV above the least direct gap (1/µm) | 39.67 | 38.66 | 39.68 | 1.02 | 30.50 |
| Ideal solar efficiency of a 500 nm film (%) | 0.00 | 0.00 | 0.00 | 0.00 | 3.97 |
| Ideal solar efficiency of a 2 µm film (%) | 0.01 | 0.01 | 0.01 | 0.00 | 4.93 |
| Solar limit of a perfect absorber with the same gap (%) | 0.15 | 0.15 | 0.15 | 0.00 | 7.80 |
| Reflectance at 589 nm (%) | 13.40 | 13.45 | 13.40 | 0.05 | 16.64 |

The error bar of HSE06's gaps is the 0.0003 eV between its two meshes, and covers the mesh alone.

#### Limits

The least gap is 0.07 eV under the least direct one, and absorption between the two, which needs a phonon, is left out.

The shift rests on HSE06. Another hybrid can give another gap, which the error bars don't cover.

The exciton's radius is too small for the hydrogen model, so its binding is only a rough size.

Local fields differ between the axes, so they can change the birefringence by far more than its error bar here. A self-consistent response to a field includes them, and this spectrum doesn't.

```

mean index at 589 nm: 2.187, not 2.155 (1% more)
local fields are still left out, and the other values, tables and pictures keep the first bands
wall time: 987 s on 16 CPU cores (Intel(R) Xeon(R) Processor)
```

Further known sources of error: the limited number of empty bands.

## Carrier masses of CaTi2V4O15 (S40)

The bands are VASP's, in r²SCAN, with a Hubbard U where the polymorph has one.

The values are those of state S40, which stands for the polymorph.

### The bands

The cell, in Å, is the one relaxed in r²SCAN+rVV10, with 44 atoms. Tensors below are in its Cartesian frame, directions in square brackets are the nearest short multiples of its vectors, within 8°, and k-points are fractions of its reciprocal vectors.

```
    5.3136     0.0088     0.0111
   -2.4359     7.5304    -0.0196
   -2.1111    -2.2599    15.4985
```

The density was found in r²SCAN without spin–orbit coupling, in VASP, with plane waves to 500 eV on a 5×4×2 mesh. rVV10, which serves the forces, is left out.

VASP printed these iterations, with the energy, its change and the residuals:

```
       N       E                     dE             d eps       ncg     rms          rms(c)
DAV:   1    -0.519745452145E+03   -0.51975E+03   -0.87158E+00 16952   0.233E+01    0.478E+00
DAV:   2    -0.519645138691E+03    0.10031E+00   -0.27985E+00 17048   0.232E+01    0.449E+00
DAV:   3    -0.519362873110E+03    0.28227E+00   -0.70510E-01 17736   0.128E+01    0.119E+00
DAV:   4    -0.519374235298E+03   -0.11362E-01   -0.17340E-01 18752   0.275E+00    0.621E-01
DAV:   5    -0.519374207398E+03    0.27900E-04   -0.27540E-02 18784   0.143E+00    0.373E-01
DAV:   6    -0.519375143677E+03   -0.93628E-03   -0.88257E-03 17864   0.822E-01    0.245E-01
DAV:   7    -0.519375017724E+03    0.12595E-03   -0.31373E-03 16320   0.624E-01    0.102E-01
DAV:   8    -0.519375007840E+03    0.98833E-05   -0.12335E-03 14296   0.266E-01    0.349E-02
DAV:   9    -0.519375005321E+03    0.25198E-05   -0.23033E-04  8416   0.164E-01    0.223E-02
DAV:  10    -0.519375000562E+03    0.47587E-05   -0.70507E-05  7504   0.993E-02
   1 F= -.51937500E+03 E0= -.51937500E+03  d E =-.215867E-19
```

Transport needs the bands' slopes within a few kT of each edge, which a uniform mesh smooths over where a valley is narrow. So the levels were found on an 8×6×4 mesh. No band bends sharply enough near an edge to need a finer spacing there. The mesh has 100 distinct k-points. 22 valence and 17 conduction bands come within 1.2 eV of the edges, and BoltzTraP2 fitted each by a Fourier series that reaches 114 Å in real space. The density, the levels and the fit took 9621 s on 16 CPUs (AMD EPYC).

These are the levels in eV that VASP returned at those k-points, beginning with the nearest to either edge. V1 is the highest valence level and C1 the lowest conduction level.

| k | V3 | V2 | V1 | C1 | C2 | C3 |
| --- | --- | --- | --- | --- | --- | --- |
| (0, 0.5, 0.5) | 0.8670 | 0.9364 | 1.0698 | 3.9411 | 3.9669 | 3.9914 |
| (0, 0, 0.5) | 0.8351 | 0.8998 | 0.9838 | 3.8174 | 3.9055 | 3.9573 |
| (0, 0, 0.25) | 0.8353 | 0.8947 | 0.9825 | 3.8176 | 3.9055 | 3.9592 |
| (0, 0.5, 0.25) | 0.8559 | 0.9483 | 1.0651 | 3.9414 | 3.9671 | 3.9923 |
| (0, 0, 0) | 0.8345 | 0.8894 | 0.9812 | 3.8178 | 3.9057 | 3.9618 |
| (0.125, 0, 0.5) | 0.8159 | 0.8692 | 0.9611 | 3.8222 | 3.9695 | 4.0080 |
| (0.125, 0, −0.25) | 0.8161 | 0.8662 | 0.9595 | 3.8225 | 3.9700 | 4.0099 |
| (0.125, 0, 0.25) | 0.8096 | 0.8635 | 0.9598 | 3.8226 | 3.9696 | 4.0071 |
| (0.125, 0, 0) | 0.8067 | 0.8603 | 0.9582 | 3.8229 | 3.9702 | 4.0087 |
| (0, 0.5, 0) | 0.8449 | 0.9593 | 1.0599 | 3.9416 | 3.9674 | 3.9934 |
| (0, 0.333, 0.5) | 0.8674 | 0.9196 | 1.0571 | 3.9062 | 3.9853 | 3.9903 |
| (0, 0.333, −0.25) | 0.8514 | 0.9296 | 1.0550 | 3.9062 | 3.9799 | 3.9971 |
| (0, 0.333, 0.25) | 0.8575 | 0.9321 | 1.0525 | 3.9063 | 3.9829 | 3.9938 |
| (0, 0.333, 0) | 0.8424 | 0.9403 | 1.0501 | 3.9063 | 3.9792 | 3.9988 |
| (0.125, 0.5, 0.5) | 0.8480 | 0.9053 | 1.0355 | 3.9971 | 4.0155 | 4.0372 |
| (0.125, 0.5, 0.25) | 0.8436 | 0.9103 | 1.0342 | 3.9972 | 4.0153 | 4.0370 |
| (0.125, 0.5, −0.25) | 0.8377 | 0.9176 | 1.0312 | 3.9973 | 4.0169 | 4.0375 |
| (0.125, 0.5, 0) | 0.8329 | 0.9220 | 1.0296 | 3.9973 | 4.0165 | 4.0371 |
| (0.125, 0.333, 0.5) | 0.8426 | 0.8951 | 1.0287 | 3.9469 | 4.0337 | 4.0526 |
| (0.125, −0.167, 0.5) | 0.8306 | 0.8577 | 0.9907 | 3.8553 | 3.9801 | 4.0046 |
| (0.125, −0.167, 0.25) | 0.8354 | 0.8483 | 0.9901 | 3.8554 | 3.9823 | 4.0026 |
| (0.125, −0.167, 0) | 0.8310 | 0.8510 | 0.9897 | 3.8559 | 3.9816 | 4.0033 |
| (0.125, −0.167, −0.25) | 0.8297 | 0.8577 | 0.9904 | 3.8559 | 3.9795 | 4.0051 |
| (0.125, 0.333, 0.25) | 0.8376 | 0.9032 | 1.0254 | 3.9466 | 4.0353 | 4.0525 |
| (0.125, 0.333, −0.25) | 0.8238 | 0.9082 | 1.0253 | 3.9467 | 4.0346 | 4.0526 |
| (0.125, −0.333, 0.25) | 0.8411 | 0.8856 | 1.0245 | 3.9485 | 4.0172 | 4.0435 |
| (0.125, −0.333, 0.5) | 0.8477 | 0.8857 | 1.0239 | 3.9484 | 4.0213 | 4.0388 |
| (0.125, −0.333, 0) | 0.8417 | 0.8951 | 1.0222 | 3.9489 | 4.0138 | 4.0468 |
| (0.125, 0.333, 0) | 0.8195 | 0.9150 | 1.0217 | 3.9466 | 4.0364 | 4.0527 |
| (0.125, −0.333, −0.25) | 0.8462 | 0.8953 | 1.0217 | 3.9490 | 4.0165 | 4.0437 |
| (0, 0.167, 0.5) | 0.8630 | 0.8888 | 1.0164 | 3.8711 | 3.9173 | 3.9757 |
| (0, 0.167, −0.25) | 0.8684 | 0.8822 | 1.0153 | 3.8725 | 3.9181 | 3.9717 |
| (0, 0.167, 0.25) | 0.8433 | 0.8973 | 1.0142 | 3.8715 | 3.9182 | 3.9714 |
| (0, 0.167, 0) | 0.8428 | 0.8946 | 1.0132 | 3.8728 | 3.9193 | 3.9681 |
| (0.125, 0.167, 0.25) | 0.8305 | 0.8740 | 0.9929 | 3.8802 | 3.9879 | 4.0469 |
| (0.125, 0.167, 0.5) | 0.8412 | 0.8656 | 0.9954 | 3.8805 | 3.9857 | 4.0489 |
| (0.125, 0.167, 0) | 0.8111 | 0.8809 | 0.9910 | 3.8810 | 3.9877 | 4.0465 |
| (0.125, 0.167, −0.25) | 0.8222 | 0.8754 | 0.9937 | 3.8814 | 3.9852 | 4.0482 |
| (0.5, 0.5, 0.5) | 0.7192 | 0.8143 | 0.9909 | 4.1224 | 4.1886 | 4.3091 |
| (0.5, 0.5, 0.25) | 0.7204 | 0.8142 | 0.9891 | 4.1247 | 4.1864 | 4.3088 |
| (0.5, 0.5, 0) | 0.7216 | 0.8142 | 0.9872 | 4.1268 | 4.1842 | 4.3089 |
| (0.25, 0, −0.25) | 0.7713 | 0.8186 | 0.8955 | 3.9031 | 3.9949 | 4.1470 |
| (0.25, 0, 0.25) | 0.7730 | 0.8128 | 0.8961 | 3.9032 | 3.9954 | 4.1456 |
| (0.25, 0, 0.5) | 0.7781 | 0.8162 | 0.8967 | 3.9032 | 3.9956 | 4.1451 |
| (0.25, 0, 0) | 0.7645 | 0.8154 | 0.8948 | 3.9033 | 3.9950 | 4.1476 |
| (0.375, 0, 0.25) | 0.7089 | 0.7427 | 0.8799 | 3.9098 | 4.1612 | 4.1757 |
| (0.375, 0, 0.5) | 0.7131 | 0.7397 | 0.8807 | 3.9099 | 4.1582 | 4.1783 |
| (0.375, −0.333, 0.5) | 0.7651 | 0.7968 | 0.9728 | 4.0875 | 4.1447 | 4.1734 |
| (0.375, 0, 0) | 0.7065 | 0.7490 | 0.8793 | 3.9102 | 4.1570 | 4.1784 |
| (0.375, 0, −0.25) | 0.7095 | 0.7473 | 0.8802 | 3.9104 | 4.1546 | 4.1805 |
| (0.375, −0.333, 0.25) | 0.7648 | 0.7955 | 0.9716 | 4.0869 | 4.1455 | 4.1737 |
| (0.375, −0.333, −0.25) | 0.7665 | 0.7952 | 0.9715 | 4.0887 | 4.1462 | 4.1718 |
| (0.375, −0.333, 0) | 0.7663 | 0.7938 | 0.9703 | 4.0880 | 4.1461 | 4.1719 |
| (0.5, 0, 0) | 0.6718 | 0.7290 | 0.8881 | 3.9130 | 4.1510 | 4.2716 |
| (0.25, −0.333, 0.5) | 0.7700 | 0.8685 | 0.9698 | 3.9885 | 4.0946 | 4.1168 |
| (0.5, 0, 0.25) | 0.6736 | 0.7254 | 0.8883 | 3.9131 | 4.1510 | 4.2722 |
| (0.5, 0, 0.5) | 0.6760 | 0.7211 | 0.8885 | 3.9131 | 4.1511 | 4.2724 |
| (0.25, −0.333, 0.25) | 0.7684 | 0.8699 | 0.9695 | 3.9882 | 4.0894 | 4.1222 |
| (0.25, −0.333, −0.25) | 0.7731 | 0.8668 | 0.9695 | 3.9887 | 4.0926 | 4.1194 |
| (0.25, −0.333, 0) | 0.7682 | 0.8683 | 0.9694 | 3.9882 | 4.0880 | 4.1246 |
| (0.375, 0.5, 0.5) | 0.7903 | 0.8044 | 0.9680 | 4.0831 | 4.1545 | 4.2764 |
| (0.375, 0.5, 0.25) | 0.7878 | 0.8058 | 0.9667 | 4.0835 | 4.1534 | 4.2782 |
| (0.375, 0.5, −0.25) | 0.7907 | 0.8053 | 0.9662 | 4.0854 | 4.1528 | 4.2768 |
| (0.375, 0.5, 0) | 0.7886 | 0.8066 | 0.9649 | 4.0853 | 4.1511 | 4.2775 |
| (0.5, 0.333, 0.5) | 0.6763 | 0.7851 | 0.9603 | 4.0621 | 4.1792 | 4.2976 |
| (0.5, 0.333, 0.25) | 0.6777 | 0.7844 | 0.9590 | 4.0627 | 4.1793 | 4.2968 |
| (0.5, 0.333, −0.25) | 0.6765 | 0.7867 | 0.9586 | 4.0629 | 4.1783 | 4.2980 |
| (0.25, −0.167, 0.25) | 0.7551 | 0.7951 | 0.9451 | 3.9247 | 4.0244 | 4.1059 |
| (0.25, −0.167, 0.5) | 0.7677 | 0.7941 | 0.9459 | 3.9247 | 4.0245 | 4.1060 |
| (0.25, −0.167, 0) | 0.7586 | 0.7930 | 0.9445 | 3.9248 | 4.0240 | 4.1072 |
| (0.25, −0.167, −0.25) | 0.7712 | 0.7915 | 0.9452 | 3.9251 | 4.0240 | 4.1070 |
| (0.5, 0.333, 0) | 0.6781 | 0.7860 | 0.9572 | 4.0632 | 4.1791 | 4.2972 |
| (0.375, 0.167, 0.25) | 0.7173 | 0.7387 | 0.8829 | 3.9321 | 4.1531 | 4.2242 |
| (0.25, 0.5, 0.25) | 0.7996 | 0.8823 | 0.9505 | 4.0353 | 4.1018 | 4.1670 |
| (0.375, 0.167, 0) | 0.7093 | 0.7467 | 0.8821 | 3.9325 | 4.1520 | 4.2243 |
| (0.25, 0.5, 0.5) | 0.8046 | 0.8809 | 0.9503 | 4.0357 | 4.1043 | 4.1664 |
| (0.375, 0.167, −0.25) | 0.7003 | 0.7565 | 0.8816 | 3.9327 | 4.1510 | 4.2237 |
| (0.375, 0.167, 0.5) | 0.7065 | 0.7518 | 0.8825 | 3.9328 | 4.1519 | 4.2239 |
| (0.25, 0.5, 0) | 0.8021 | 0.8819 | 0.9493 | 4.0358 | 4.1011 | 4.1676 |
| (0.25, 0.5, −0.25) | 0.8074 | 0.8804 | 0.9492 | 4.0361 | 4.1037 | 4.1669 |
| (0.25, 0.167, 0.5) | 0.7835 | 0.8099 | 0.9173 | 3.9402 | 4.0287 | 4.1606 |
| (0.25, 0.167, 0.25) | 0.7908 | 0.8076 | 0.9155 | 3.9403 | 4.0285 | 4.1627 |
| (0.25, 0.167, 0) | 0.7882 | 0.8100 | 0.9158 | 3.9405 | 4.0278 | 4.1619 |
| (0.25, 0.167, −0.25) | 0.7816 | 0.8112 | 0.9177 | 3.9405 | 4.0278 | 4.1596 |
| (0.25, 0.333, 0.5) | 0.8025 | 0.8258 | 0.9391 | 4.0085 | 4.0995 | 4.1293 |
| (0.25, 0.333, −0.25) | 0.8056 | 0.8260 | 0.9381 | 4.0088 | 4.0980 | 4.1300 |
| (0.25, 0.333, 0.25) | 0.7892 | 0.8329 | 0.9378 | 4.0085 | 4.0989 | 4.1306 |
| (0.25, 0.333, 0) | 0.7943 | 0.8335 | 0.9368 | 4.0087 | 4.0975 | 4.1311 |
| (0.5, 0.167, −0.25) | 0.6618 | 0.7423 | 0.9050 | 3.9581 | 4.1622 | 4.2787 |
| (0.5, 0.167, 0) | 0.6637 | 0.7401 | 0.9052 | 3.9583 | 4.1626 | 4.2782 |
| (0.5, 0.167, 0.25) | 0.6667 | 0.7344 | 0.9064 | 3.9583 | 4.1629 | 4.2787 |
| (0.5, 0.167, 0.5) | 0.6645 | 0.7369 | 0.9063 | 3.9583 | 4.1625 | 4.2793 |
| (0.375, −0.167, 0.5) | 0.6980 | 0.7535 | 0.9229 | 3.9769 | 4.1368 | 4.1830 |
| (0.375, −0.167, −0.25) | 0.7029 | 0.7497 | 0.9221 | 3.9774 | 4.1354 | 4.1844 |
| (0.375, −0.167, 0.25) | 0.7000 | 0.7526 | 0.9220 | 3.9771 | 4.1355 | 4.1839 |
| (0.375, −0.167, 0) | 0.7048 | 0.7488 | 0.9212 | 3.9777 | 4.1344 | 4.1854 |
| (0.375, 0.333, 0.5) | 0.7429 | 0.7767 | 0.9200 | 4.0165 | 4.1517 | 4.2840 |
| (0.375, 0.333, 0.25) | 0.7474 | 0.7713 | 0.9197 | 4.0159 | 4.1525 | 4.2839 |
| (0.375, 0.333, −0.25) | 0.7456 | 0.7764 | 0.9182 | 4.0167 | 4.1507 | 4.2842 |
| (0.375, 0.333, 0) | 0.7512 | 0.7700 | 0.9179 | 4.0173 | 4.1514 | 4.2854 |

BoltzTraP2 returned 1.0698 eV for the valence band's top and 3.8130 eV for the conduction band's bottom. Their difference is a gap of 2.743 eV, against 2.758 eV in the run that relaxed the cell, which had rVV10 and other settings. A semilocal gap is too narrow, and a hybrid functional widens it by mixing in exact exchange. In separate runs in our DFT code, the dielectric-dependent hybrid of r²SCAN made this state's gap 1.961 eV wider than r²SCAN did, so for transport the two sides were moved that much further apart. That matters only for carriers that heat excites across it, and leaves the masses as they are.

A series can swing between its points, so 40 further k-points beside the edges were calculated and kept out of the fit:

| k | V1 calculated | V1 fitted | C1 calculated | C1 fitted |
| --- | --- | --- | --- | --- |
| (0.004, −0.012, −0.011) | 0.9814 | 0.9814 | 3.8181 | 3.8182 |
| (−0.02, −0.009, 0.028) | 0.9808 | 0.9810 | 3.8172 | 3.8180 |
| (−0.012, 0.032, −0.071) | 0.9826 | 0.9826 | 3.8198 | 3.8202 |
| (−0.051, 0.059, 0.057) | 0.9826 | 0.9824 | 3.8202 | 3.8209 |
| (0.004, −0.012, 0.239) | 0.9826 | 0.9826 | 3.8180 | 3.8180 |
| (−0.02, −0.009, 0.278) | 0.9824 | 0.9825 | 3.8168 | 3.8177 |
| (−0.012, 0.032, 0.179) | 0.9834 | 0.9832 | 3.8199 | 3.8200 |
| (−0.051, 0.059, 0.307) | 0.9842 | 0.9839 | 3.8201 | 3.8205 |
| (0.004, −0.012, 0.489) | 0.9840 | 0.9840 | 3.8178 | 3.8177 |
| (−0.02, −0.009, −0.472) | 0.9834 | 0.9835 | 3.8169 | 3.8175 |
| (−0.012, 0.032, 0.429) | 0.9850 | 0.9849 | 3.8197 | 3.8197 |
| (−0.051, 0.059, −0.443) | 0.9846 | 0.9846 | 3.8199 | 3.8203 |
| (0.004, 0.322, 0.489) | 1.0552 | 1.0552 | 3.9028 | 3.9030 |
| (−0.02, 0.325, −0.472) | 1.0543 | 1.0545 | 3.9095 | 3.9097 |
| (−0.012, 0.365, 0.429) | 1.0602 | 1.0602 | 3.9163 | 3.9169 |
| (−0.051, 0.392, −0.443) | 1.0582 | 1.0593 | 3.9362 | 3.9391 |
| (0.004, 0.322, −0.261) | 1.0535 | 1.0535 | 3.9029 | 3.9030 |
| (−0.02, 0.325, −0.222) | 1.0520 | 1.0522 | 3.9094 | 3.9099 |
| (−0.012, 0.365, −0.321) | 1.0601 | 1.0602 | 3.9163 | 3.9168 |
| (−0.051, 0.392, −0.193) | 1.0549 | 1.0561 | 3.9362 | 3.9392 |
| (0.004, 0.488, −0.011) | 1.0598 | 1.0599 | 3.9412 | 3.9413 |
| (−0.02, 0.491, 0.028) | 1.0591 | 1.0595 | 3.9435 | 3.9435 |
| (−0.012, −0.468, −0.071) | 1.0598 | 1.0599 | 3.9388 | 3.9398 |
| (−0.051, −0.441, 0.057) | 1.0541 | 1.0552 | 3.9395 | 3.9445 |
| (0.004, 0.488, 0.239) | 1.0647 | 1.0646 | 3.9411 | 3.9412 |
| (−0.02, 0.491, 0.278) | 1.0647 | 1.0649 | 3.9431 | 3.9433 |
| (−0.012, −0.468, 0.179) | 1.0625 | 1.0626 | 3.9387 | 3.9397 |
| (−0.051, −0.441, 0.307) | 1.0602 | 1.0610 | 3.9392 | 3.9443 |
| (0.004, 0.488, 0.489) | 1.0697 | 1.0697 | 3.9408 | 3.9408 |
| (−0.02, 0.491, −0.472) | 1.0689 | 1.0691 | 3.9427 | 3.9430 |
| (−0.012, −0.468, 0.429) | 1.0688 | 1.0688 | 3.9383 | 3.9394 |
| (−0.051, −0.441, −0.443) | 1.0632 | 1.0640 | 3.9392 | 3.9443 |
| (0.129, −0.012, 0.239) | 0.9586 | 0.9584 | 3.8226 | 3.8223 |
| (0.105, −0.009, 0.278) | 0.9669 | 0.9672 | 3.8159 | 3.8160 |
| (0.113, 0.032, 0.179) | 0.9653 | 0.9655 | 3.8243 | 3.8261 |
| (0.074, 0.059, 0.307) | 0.9815 | 0.9819 | 3.8228 | 3.8281 |
| (0.129, −0.012, 0.489) | 0.9600 | 0.9598 | 3.8223 | 3.8219 |
| (0.105, −0.009, −0.472) | 0.9680 | 0.9683 | 3.8156 | 3.8156 |
| (0.113, 0.032, 0.429) | 0.9673 | 0.9675 | 3.8237 | 3.8256 |
| (0.074, 0.059, −0.443) | 0.9824 | 0.9829 | 3.8224 | 3.8281 |

Over all the bands, weighted by how near each level is to its edge, the root mean square miss is 2.3 meV. The series overshoots the calculated edges by 4 meV at most.

### Valleys and band edges

A valley is a minimum of a band's distance from the gap. Minima with a barrier of under 15 meV between them count as one valley, which is placed at a point of symmetry if it holds one, and its depth is that of its lowest point. These lie within 0.3 eV of their edge. Copies are those that symmetry makes, less any that are joined in that way, and more copies or bands hold more carriers at the same energy.

| Carriers | k | Depth (eV) | Copies | Bands |
| --- | --- | --- | --- | --- |
| holes | (0, 0.5, 0.5) | 0.000 | 1 | 1 |
| holes | (0.5, 0.5, 0.5) | 0.079 | 1 | 1 |
| holes | (0, 0.5, 0) | 0.111 | 1 | 1 |
| holes | (0.111, −0.333, 0.292) | 0.237 | 2 | 1 |
| electrons | (0, 0, 0.5) | 0.000 | 1 | 1 |
| electrons | (0, 0, 0.5) | 0.092 | 1 | 1 |
| electrons | (0, 0, 0.5) | 0.144 | 1 | 1 |
| electrons | (0, 0, 0) | 0.176 | 1 | 1 |
| electrons | (0, 0, 0.5) | 0.212 | 1 | 1 |

The highest valence band is 0.19 eV wide among the calculated points, and the lowest conduction band 0.31 eV.

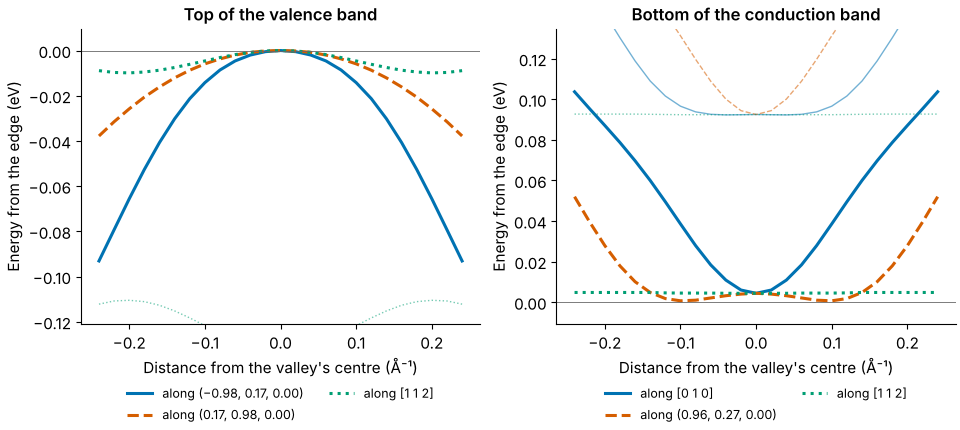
The interpolated bands of CaTi2V4O15 (S40) near each edge, in r²SCAN, along the three principal axes of that side's conductivity. Thick lines are the band at the edge, and thin ones any of the next three that come into view. The two panels have their own scales.

The band at the holes' edge, in eV from that edge, through k = (0, 0.5, 0.5):

| Distance (Å⁻¹) | Along (−0.98, 0.17, 0.00) | Along (0.17, 0.98, 0.00) | Along [1 1 2] |
| --- | --- | --- | --- |
| −0.24 | −0.0931 | −0.0378 | −0.0089 |
| −0.22 | −0.0793 | −0.0315 | −0.0097 |
| −0.20 | −0.0656 | −0.0258 | −0.0099 |
| −0.18 | −0.0526 | −0.0206 | −0.0095 |
| −0.16 | −0.0407 | −0.0161 | −0.0087 |
| −0.14 | −0.0302 | −0.0121 | −0.0075 |
| −0.12 | −0.0213 | −0.0087 | −0.0061 |
| −0.10 | −0.0142 | −0.0059 | −0.0046 |
| −0.08 | −0.0086 | −0.0037 | −0.0031 |
| −0.06 | −0.0046 | −0.0020 | −0.0018 |
| −0.04 | −0.0020 | −0.0008 | −0.0008 |
| −0.02 | −0.0005 | −0.0002 | −0.0002 |
| 0.00 | 0.0000 | 0.0000 | 0.0000 |
| 0.02 | −0.0005 | −0.0002 | −0.0002 |
| 0.04 | −0.0020 | −0.0008 | −0.0008 |
| 0.06 | −0.0046 | −0.0020 | −0.0018 |
| 0.08 | −0.0086 | −0.0037 | −0.0031 |
| 0.10 | −0.0142 | −0.0059 | −0.0046 |
| 0.12 | −0.0213 | −0.0087 | −0.0061 |
| 0.14 | −0.0302 | −0.0121 | −0.0075 |
| 0.16 | −0.0407 | −0.0161 | −0.0087 |
| 0.18 | −0.0526 | −0.0206 | −0.0095 |
| 0.20 | −0.0656 | −0.0258 | −0.0099 |
| 0.22 | −0.0793 | −0.0315 | −0.0097 |
| 0.24 | −0.0931 | −0.0378 | −0.0089 |

Its rise is its mean move away from the gap at ±0.04 Å⁻¹, and a parabola has m/mₑ = 3.81 eV Å² × k² over that rise. These masses are the fitted series' at this one point, and the next section's average over all the warm carriers. A rise that is smaller than the fit's miss of 2.3 meV gives only a rough one.

| Along | Rise (meV) | Mass (mₑ) |
| --- | --- | --- |
| (−0.98, 0.17, 0.00) | 2.00 | 3.0 |
| (0.17, 0.98, 0.00) | 0.80 | 7.6 |
| [1 1 2] | 0.80 | 7.6 |

The band at the electrons' edge, in eV from that edge, through k = (0, 0, 0.5):

| Distance (Å⁻¹) | Along [0 1 0] | Along (0.96, 0.27, 0.00) | Along [1 1 2] |
| --- | --- | --- | --- |
| −0.24 | 0.1037 | 0.0520 | 0.0048 |
| −0.22 | 0.0953 | 0.0395 | 0.0048 |
| −0.20 | 0.0871 | 0.0279 | 0.0048 |
| −0.18 | 0.0787 | 0.0179 | 0.0048 |
| −0.16 | 0.0697 | 0.0101 | 0.0048 |
| −0.14 | 0.0600 | 0.0048 | 0.0048 |
| −0.12 | 0.0495 | 0.0018 | 0.0046 |
| −0.10 | 0.0386 | 0.0007 | 0.0045 |
| −0.08 | 0.0279 | 0.0010 | 0.0045 |
| −0.06 | 0.0184 | 0.0021 | 0.0045 |
| −0.04 | 0.0109 | 0.0032 | 0.0044 |
| −0.02 | 0.0060 | 0.0040 | 0.0044 |
| 0.00 | 0.0044 | 0.0044 | 0.0044 |
| 0.02 | 0.0060 | 0.0040 | 0.0044 |
| 0.04 | 0.0109 | 0.0032 | 0.0044 |
| 0.06 | 0.0184 | 0.0021 | 0.0045 |
| 0.08 | 0.0279 | 0.0010 | 0.0045 |
| 0.10 | 0.0386 | 0.0007 | 0.0045 |
| 0.12 | 0.0495 | 0.0018 | 0.0046 |
| 0.14 | 0.0600 | 0.0048 | 0.0048 |
| 0.16 | 0.0697 | 0.0101 | 0.0048 |
| 0.18 | 0.0787 | 0.0179 | 0.0048 |
| 0.20 | 0.0871 | 0.0279 | 0.0048 |
| 0.22 | 0.0953 | 0.0395 | 0.0048 |
| 0.24 | 0.1037 | 0.0520 | 0.0048 |

Its rises and masses are found in the same way.

| Along | Rise (meV) | Mass (mₑ) |
| --- | --- | --- |
| [0 1 0] | 6.50 | 0.94 |
| (0.96, 0.27, 0.00) | −1.20 | bends towards the gap |
| [1 1 2] | 0.00 | flat |

### Effective masses

The mass that counts for conduction averages over every valley and band that the carriers occupy. With one time τ between collisions, σ = ne²τ/m, so the calculated σ/τ and n give the tensor 1/m without any knowledge of τ.

For holes at 300 K, BoltzTraP2 returned these densities and conductivities, with σ/τ in 10¹⁶ S/(m s):

| Fermi level into the band (eV) | Holes per cm³ | xx | xy | xz | yy | yz | zz |
| --- | --- | --- | --- | --- | --- | --- | --- |
| −0.260 | 1.14×10¹⁶ | 0.0110 | −0.0011 | 0.0000 | 0.0047 | 0.0000 | 0.0002 |
| −0.240 | 2.46×10¹⁶ | 0.0238 | −0.0025 | 0.0001 | 0.0102 | 0.0000 | 0.0005 |
| −0.220 | 5.34×10¹⁶ | 0.0517 | −0.0054 | 0.0001 | 0.0221 | 0.0000 | 0.0012 |
| −0.200 | 1.16×10¹⁷ | 0.1120 | −0.0117 | 0.0003 | 0.0479 | −0.0001 | 0.0025 |
| −0.180 | 2.51×10¹⁷ | 0.2427 | −0.0253 | 0.0006 | 0.1038 | −0.0002 | 0.0055 |
| −0.160 | 5.43×10¹⁷ | 0.5259 | −0.0549 | 0.0013 | 0.2250 | −0.0004 | 0.0119 |
| −0.140 | 1.18×10¹⁸ | 1.1386 | −0.1188 | 0.0028 | 0.4872 | −0.0009 | 0.0257 |
| −0.120 | 2.54×10¹⁸ | 2.4623 | −0.2569 | 0.0059 | 1.0535 | −0.0020 | 0.0553 |
| −0.100 | 5.49×10¹⁸ | 5.3103 | −0.5542 | 0.0128 | 2.2722 | −0.0043 | 0.1186 |
| −0.080 | 1.18×10¹⁹ | 11.3856 | −1.1889 | 0.0274 | 4.8726 | −0.0094 | 0.2509 |
| −0.060 | 2.50×10¹⁹ | 24.1166 | −2.5218 | 0.0578 | 10.3255 | −0.0204 | 0.5168 |
| −0.040 | 5.20×10¹⁹ | 49.8522 | −5.2273 | 0.1185 | 21.3656 | −0.0438 | 1.0101 |

Between those rows, the 1.0×10¹⁷ holes per cm³ of a net doping of 10¹⁷ have this σ/τ, in the same unit:

```
    0.096798    -0.010096     0.000234
   -0.010096     0.041412    -0.000079
    0.000234    -0.000079     0.002187
```

Dividing by ne²/mₑ = 0.2818, also in that unit, gives 1/m in 1/mₑ:

```
    0.34351    -0.03583     0.00083
   -0.03583     0.14696    -0.00028
    0.00083    -0.00028     0.00776
```

Its principal masses are 2.9 along (0.98, −0.17, 0.00), 7.1 along (0.17, 0.98, 0.00) and over 30 along [1 1 2]. The conductivity mass of grains side by side is their harmonic mean, 6.02 mₑ. The Fermi level lies 0.204 eV from the edge, inside the gap, where one parabolic band of free electrons would hold 9.47×10¹⁵ per cm³. The density-of-states mass is therefore (1.00×10¹⁷/9.47×10¹⁵)^(2/3) = 4.81 mₑ.

With four different tenths of the k-points left out of the fit, though never the two at the edges, the conductivity mass is 6.019, 6.023, 6.018 and 6.019. Its largest change, 0.0031 mₑ, is taken as the error from the sampling.

For electrons at 300 K, BoltzTraP2 returned these densities and conductivities, with σ/τ in 10¹⁶ S/(m s):

| Fermi level into the band (eV) | Electrons per cm³ | xx | xy | xz | yy | yz | zz |
| --- | --- | --- | --- | --- | --- | --- | --- |
| −0.250 | 1.34×10¹⁶ | 0.0123 | −0.0030 | 0.0000 | 0.0222 | 0.0000 | 0.0000 |
| −0.230 | 2.90×10¹⁶ | 0.0267 | −0.0065 | 0.0001 | 0.0481 | −0.0001 | 0.0000 |
| −0.210 | 6.29×10¹⁶ | 0.0578 | −0.0141 | 0.0001 | 0.1043 | −0.0002 | 0.0000 |
| −0.190 | 1.36×10¹⁷ | 0.1253 | −0.0305 | 0.0003 | 0.2261 | −0.0005 | 0.0001 |
| −0.170 | 2.95×10¹⁷ | 0.2716 | −0.0660 | 0.0007 | 0.4898 | −0.0011 | 0.0001 |
| −0.150 | 6.39×10¹⁷ | 0.5882 | −0.1430 | 0.0015 | 1.0607 | −0.0023 | 0.0003 |
| −0.130 | 1.38×10¹⁸ | 1.2728 | −0.3094 | 0.0032 | 2.2938 | −0.0050 | 0.0006 |
| −0.110 | 2.99×10¹⁸ | 2.7485 | −0.6678 | 0.0070 | 4.9473 | −0.0108 | 0.0013 |
| −0.090 | 6.43×10¹⁸ | 5.9101 | −1.4343 | 0.0150 | 10.6098 | −0.0231 | 0.0027 |
| −0.070 | 1.37×10¹⁹ | 12.5944 | −3.0496 | 0.0319 | 22.4815 | −0.0489 | 0.0058 |
| −0.050 | 2.87×10¹⁹ | 26.3526 | −6.3521 | 0.0668 | 46.4917 | −0.1013 | 0.0120 |
| −0.030 | 5.82×10¹⁹ | 53.2643 | −12.7319 | 0.1350 | 91.8182 | −0.2003 | 0.0240 |

Between those rows, the 1.0×10¹⁷ electrons per cm³ of a net doping of 10¹⁷ have this σ/τ, in the same unit:

```
    0.091982    -0.022367     0.000233
   -0.022367     0.165938    -0.000361
    0.000233    -0.000361     0.000042
```

Dividing by ne²/mₑ = 0.2818, also in that unit, gives 1/m in 1/mₑ:

```
    0.32642    -0.07938     0.00083
   -0.07938     0.58886    -0.00128
    0.00083    -0.00128     0.00015
```

Its principal masses are 1.6 along [0 1 0], 3.3 along (0.96, 0.27, 0.00) and over 30 along [1 1 2]. The conductivity mass of grains side by side is their harmonic mean, 3.28 mₑ. The Fermi level lies 0.198 eV from the edge, inside the gap, where one parabolic band of free electrons would hold 1.18×10¹⁶ per cm³. The density-of-states mass is therefore (1.00×10¹⁷/1.18×10¹⁶)^(2/3) = 4.15 mₑ.

With four different tenths of the k-points left out of the fit, though never the two at the edges, the conductivity mass is 3.281, 3.465, 3.301 and 3.316. Its largest change, 0.19 mₑ, is taken as the error from the sampling. BoltzTraP2's four fits and sums, for both carriers, took 38 s on 4 CPUs (AMD EPYC).

Hotter carriers reach further from the edge, where a band is no longer a parabola and other valleys begin:

| Carriers | T (K) | Lightest | Middle | Heaviest | Conductivity mass | Density-of-states mass |
| --- | --- | --- | --- | --- | --- | --- |
| holes | 300 | 2.86 | 7.11 | over 30 | 6.02 | 4.81 |
| holes | 600 | 4.46 | 9.80 | over 30 | 9.07 | 4.72 |
| holes | 900 | 6.33 | 13.6 | over 30 | 12.7 | 4.85 |
| electrons | 300 | 1.64 | 3.29 | over 30 | 3.28 | 4.15 |
| electrons | 600 | 2.69 | 4.04 | over 30 | 4.84 | 4.13 |
| electrons | 900 | 3.59 | 4.99 | over 30 | 6.26 | 4.34 |

### The undoped crystal

A band holds carriers as N = 2(m kT/2πħ²)^(3/2) levels at its edge would, with m the density-of-states mass above. Heat then excites nᵢ = √(N_c N_v) exp(−E_g/2kT) of each kind. The gap is 2.743 + 1.961 = 4.704 eV, with the correction from the dielectric-dependent hybrid of r²SCAN, and is kept at its value for atoms at rest. Hybrids differ in how much exact exchange they mix in, and so in the gap. In the calculation of this polymorph's optics, HSE06 widens it by 3.861 − 2.758 = 1.103 eV. That would multiply nᵢ at 300 K by exp((1.961 − 1.103) eV/2kT), which is about 1.6×10⁷, and shows how uncertain nᵢ is.

| T (K) | N_c (per cm³) | N_v (per cm³) | E_g/2kT | nᵢ (per cm³) | Fermi level above the valence top (eV) |
| --- | --- | --- | --- | --- | --- |
| 300 | 2.12×10²⁰ | 2.65×10²⁰ | 90.98 | 7.25×10⁻²⁰ | 2.355 |
| 600 | 5.96×10²⁰ | 7.28×10²⁰ | 45.49 | 11.5 | 2.357 |
| 900 | 1.18×10²¹ | 1.39×10²¹ | 30.33 | 8.64×10⁷ | 2.359 |

### Limits

A mass's error bar is its largest change when a tenth of the k-points is left out of the fit. That covers the sampling alone, and not the functional or the model. No Boltzmann mobility is given for holes. The holes' conductivity mass is over 3 electron masses, so they would go only about an atomic spacing between collisions, and band transport doesn't describe them. No Boltzmann mobility is given for electrons. The electrons' conductivity mass is over 3 electron masses, so they would go only about an atomic spacing between collisions, and band transport doesn't describe them. Whether the crystal can be doped is a question for its defects.
